# Simulated properties of NiH2BrN, polymorph S4

The nominal charges in NiH2BrN are Ni +2, H +1, Br -1 and N -3. A structure search gave the polymorphs and their orderings their names. “The learned potential” is the interatomic potential of that search. Our DFT code, like VASP, is a plane-wave DFT code. r²SCAN+EpsX is a hybrid whose share of exact exchange is set by the crystal's calculated ε∞. These logs supplement a report on the compound, whose other calculations supply the inputs that aren't derived here.

S4, an ordered state, as relaxed in r²SCAN+rVV10 with no U, in fractional coordinates:
P-1; a 3.743, b 7.550, c 9.205, α 89.1, β 82.9, γ 78.9
Ni 2i 0.526 0.107 0.373
Ni 2i 0.275 0.346 0.124
H 2i 0.788 0.981 0.820
H 2i 0.551 0.779 0.369
H 2i 0.630 0.022 0.112
H 2i 0.869 0.115 0.588
Br 2i 0.856 0.315 0.929
Br 2i 0.703 0.392 0.318
N 2i 0.604 0.114 0.572
N 2i 0.414 0.092 0.180
Ni has 4 or 6 Br/N at 1.87–2.62 Å; H has 1 N at 1.02 Å.
By those neighbours, the Ni polyhedra share corners and edges with one another and form sheets; the H polyhedra share corners with one another and form isolated groups. All the bonds between cations and anions together form sheets.

A calculation below may use another cell or other axes, or relax the structure again.

## Magnetism of NiH2BrN, polymorph S4

These runs look for the magnetic ground state. They fix a Hubbard U, try several fillings of the open shells, and go on to compare spin orders where there are any to compare.

Starting structure, polymorph S4, as r²SCAN+rVV10 relaxed it
atoms  volume (Å³ an atom)
20     12.664

Our DFT code, linear response in r²SCAN+U, polymorph S4, in a first state, with U in = Ni 4.0 eV, cell repeated 2×1×1
Crystal: 40 atoms, lattice volume = 506.556 Å³
Ni (atom 12 and its equivalents): n₀ = 8.6474, χ₀ = -0.1675 eV⁻¹, χ = -0.0710 eV⁻¹, U = 8.108 eV
Ni (atom 14 and its equivalents): n₀ = 8.3178, χ₀ = -0.1084 eV⁻¹, χ = -0.0747 eV⁻¹, U = 4.162 eV

Our DFT code, linear response in r²SCAN+U, polymorph S4, in the lowest state of an earlier search, with U in = Ni 6.13 eV, cell repeated 2×1×1
Crystal: 40 atoms, lattice volume = 506.556 Å³
Ni (atom 12 and its equivalents): n₀ = 8.5866, χ₀ = -0.1506 eV⁻¹, χ = -0.0747 eV⁻¹, U = 6.742 eV
Ni (atom 14 and its equivalents): n₀ = 8.2556, χ₀ = -0.0811 eV⁻¹, χ = -0.0612 eV⁻¹, U = 4.014 eV

Our DFT code, linear response in r²SCAN+U, polymorph S4, in the lowest state of the search below, with U in = Ni 5.38 eV, cell repeated 2×1×1
Crystal: 40 atoms, lattice volume = 506.556 Å³
Ni (atom 12 and its equivalents): n₀ = 8.6074, χ₀ = -0.1564 eV⁻¹, χ = -0.0747 eV⁻¹, U = 6.997 eV
Ni (atom 14 and its equivalents): n₀ = 8.2769, χ₀ = -0.0901 eV⁻¹, χ = -0.0659 eV⁻¹, U = 4.065 eV

U by element, polymorph S4. The U used comes from the state before the last search, as the mean over that element's sites, and the last column is how far it moves when recalculated in that search's lowest state
element  U used (eV)  from             change (eV)
Ni       5.38         linear response  0.15

Occupation-matrix control in r²SCAN+U, polymorph S4, Ni with 8 electrons: 12 of 12 starts converged (the shell has 10 high-spin fillings), and the lowest 10 are listed. Heights are counted from the state that the search began with, which lies below them all
start                               above lowest (eV an ion)  gap (eV)  moments (μB)
↑ z2 xz yz x2-y2 xy, ↓ xz yz xy     0.2561                    0.80      Ni |m| 1.56 to 1.65 Br |m| 0.08 to 0.10
↑ z2 xz yz x2-y2 xy, ↓ z2 xz xy     0.2561                    0.80      Ni |m| 1.56 to 1.65 Br |m| 0.08 to 0.10
↑ z2 xz yz x2-y2 xy, ↓ z2 yz xy     0.2561                    0.80      Ni |m| 1.56 to 1.65 Br |m| 0.08 to 0.10
↑ z2 xz yz x2-y2 xy, ↓ xz yz x2-y2  0.2561                    0.80      Ni |m| 1.56 to 1.65 Br |m| 0.08 to 0.10
↑ z2 xz yz x2-y2 xy, ↓ xz x2-y2 xy  0.2561                    0.80      Ni |m| 1.56 to 1.65 Br |m| 0.08 to 0.10
↑ z2 xz yz x2-y2 xy, ↓ yz x2-y2 xy  0.2561                    0.80      Ni |m| 1.56 to 1.65 Br |m| 0.08 to 0.10
↑ z2 xz yz x2-y2 xy, ↓ z2 yz x2-y2  0.2561                    0.80      Ni |m| 1.56 to 1.65 Br |m| 0.08 to 0.10
↑ z2 xz yz x2-y2 xy, ↓ z2 x2-y2 xy  0.2561                    0.80      Ni |m| 1.56 to 1.65 Br |m| 0.08 to 0.10
↑ z2 xz yz x2-y2 xy, ↓ z2 xz x2-y2  0.3114                    1.65      Ni |m| 1.58 to 1.65 Br |m| 0.08 to 0.10
↑ z2 xz yz x2-y2 xy, ↓ z2 xz yz     0.5895                    1.47      Ni |m| 1.49 to 1.65 Br |m| 0.09 to 0.12

Our DFT code, U-ramping in r²SCAN+U, polymorph S4 (some columns)
ramp step   1: up U = 0.0000 eV  F+E_penalty+E_count = -36226.64270535 eV  (n_scf = 26, accepted)
ramp step   2: up U = 0.2500 eV  F+E_penalty+E_count = -36226.36296814 eV  (n_scf = 13, accepted)
ramp step   3: up U = 0.5000 eV  F+E_penalty+E_count = -36226.08684942 eV  (n_scf = 14, accepted)
ramp step   4: up U = 1.0000 eV  F+E_penalty+E_count = -36225.54490088 eV  (n_scf = 17, accepted)
ramp step   5: up U = 1.5000 eV  F+E_penalty+E_count = -36225.01592302 eV  (n_scf = 19, accepted)
ramp step   6: up U = 2.2500 eV  F+E_penalty+E_count = -36224.24531952 eV  (n_scf = 21, accepted)
ramp step   7: up U = 3.0000 eV  F+E_penalty+E_count = -36223.50075091 eV  (n_scf = 25, accepted)
ramp step   8: up U = 3.7500 eV  F+E_penalty+E_count = — eV  (n_scf = 90, rejected: unconverged)
ramp step   9: up U = 3.3750 eV  F+E_penalty+E_count = -36223.13792127 eV  (n_scf = 28, accepted)
ramp step  10: up U = 3.7500 eV  F+E_penalty+E_count = -36222.78166221 eV  (n_scf = 31, accepted)
ramp step  11: up U = 4.5000 eV  F+E_penalty+E_count = -36222.09084523 eV  (n_scf = 31, accepted)
ramp step  12: up U = 5.2500 eV  F+E_penalty+E_count = -36221.42927187 eV  (n_scf = 27, accepted)
ramp step  13: up U = 5.3800 eV  F+E_penalty+E_count = -36221.31754846 eV  (n_scf = 19, accepted)

The routes to the ground state at that U, polymorph S4. Each is named for its start, which the run is free to leave. The fillings tried have the nominal charge's count of electrons, or one within an electron of it. Where none of them beat the state that the search began with, an element's lowest filling is that state's
route                          E (eV)        gap (eV)  moments (μB)
lowest of all                  -36221.31755  3.253     Ni +0.00,+0.00,+1.65,+1.65
each element's lowest filling  -36221.31474  3.277     Ni +0.01,+0.01,+1.65,+1.65
Our code's search              -36221.29832  3.251     Ni +0.00,+0.00,+1.65,+1.65
U-ramping                      -36221.31755  3.253     Ni +0.00,+0.00,+1.65,+1.65

Unlike fillings after relaxation of the cell and atoms in r²SCAN+U+D4, polymorph S4. The spin orders are calculated on filling 1
state      atoms  volume (Å³ an atom)  space group  E (eV)        gap (eV)  moments (μB)
filling 1  20     13.206               P-1          -36222.81668  3.179     Ni -0.01,-0.01,+1.66,+1.66
filling 2  20     13.469               P-1          -36223.65274  2.593     Ni +1.67,+1.67,+1.66,+1.66 Br +0.08,+0.10,+0.10,+0.08

The same in HSE06+D4, polymorph S4
state      E (eV)        gap (eV)  moments (μB)
filling 2  -36165.62027  2.749     Ni +1.61,+1.61,+1.60,+1.60 Br +0.11,+0.14,+0.14,+0.11
filling 1  -36165.96147  3.392     Ni -0.01,-0.01,+1.60,+1.60 Br +0.11,+0.09,+0.09,+0.11

The primitive cell to which the supercells and wavevectors below refer, and its spins, polymorph S4
a =   3.7717   0.0056  -0.0947  (Å; length 3.773)
b =   1.5213   7.4889  -0.0735  (Å; length 7.642)
c =   1.1824  -0.1276   9.3244  (Å; length 9.400)
element  fractional position   moment (μB)
Ni       0.2838 0.3472 0.1237  +1.66
Ni       0.7175 0.6534 0.8759  +1.66

Collinear spin orders in r²SCAN+U, polymorph S4: the lowest 14 of 28, each against parallel spins in its own supercell (rows of the matrix on the primitive cell)
supercell    spins     above parallel (meV a primitive cell)  gap (eV)
100/011/002  uddu      -3.472                                 3.22
100/020/001  uudd      -2.934                                 3.25
100/010/002  uddu      -2.549                                 3.26
210/020/001  uuuudddd  -0.268                                 3.29
201/010/002  uuuddudd  -0.132                                 3.29
210/020/001  uuuddudd  -0.059                                 3.31
201/010/002  ududdudu  0.019                                  3.26
100/010/001  ud        0.341                                  3.27
100/020/001  uddu      0.852                                  3.28
100/010/002  uudd      0.864                                  3.23
100/011/002  uudd      1.380                                  3.28
300/010/001  uuuddd    1.438                                  3.25
210/020/001  uuduuddd  1.468                                  3.26
101/011/003  uududd    1.619                                  3.24

The order that is called the lowest from here on, polymorph S4
uddu in 100/011/002

Heisenberg fit, E = −Σ J s·s′ over pairs of unit spins within 8.0 Å, polymorph S4: 28 orders, rms energy 3.289 meV, rms miss of an order that is left out 0.775 meV
pair   distance (Å)  pairs a cell  J (meV)         error (meV)
Ni–Ni  3.77–3.79     3             1.263           0.081
Ni–Ni  3.80–3.80     1             0.605           0.188
Ni–Ni  5.66–5.66     1             -0.244          0.171
Ni–Ni  6.53–6.53     1             -0.067          0.170
Ni–Ni  6.56–6.56     1             -0.415          0.164
Ni–Ni  6.61–6.61     1             -0.336          0.158
Ni–Ni  6.99–6.99     1             -0.242          0.149
Ni–Ni  7.42–7.42     1             not determined
Ni–Ni  7.55–7.55     2             -0.281          0.073
Ni–Ni  7.64–7.64     2             -0.114          0.066
Ni–Ni  7.81–7.81     2             -0.114          0.069
Ni–Ni  7.88–7.88     1             not determined

Classical Monte Carlo on the fitted couplings, without anisotropy, polymorph S4. Those that aren't determined keep the damped fit's own values. The order parameter m is the root of the spins' share in their strongest wavevector, and the other columns are the largest cell's. χ is from the net moment's mean square with nothing subtracted, so in a cell with a net moment it grows with the cell
T (K)  m, 480 spins  m, 1344 spins  m, 3520 spins  C (k_B a spin)  χ (μB/T a spin)  net moment / saturation  wavevector
3.18   0.886         0.878          0.866          1.09            0.0374           0.007                    0 0.5 0.5
4.22   0.845         0.839          0.822          1.45            0.0365           0.008                    0 0.5 0.5
5.21   0.808         0.788          0.782          0.98            0.0337           0.008                    0 0.5 0.5
6.92   0.727         0.708          0.689          1.30            0.0379           0.010                    0 0.5 0.5
9.18   0.581         0.544          0.530          1.50            0.0365           0.011                    0 0.5 0.5
11.3   0.334         0.243          0.171          1.57            0.0462           0.014                    0.045 0.5 0.5
15.1   0.203         0.136          0.093          0.68            0.0457           0.016                    0.045 0.5 0.5
20     0.172         0.111          0.073          0.43            0.0317           0.016                    0.045 0.5 0.5
24.7   0.158         0.103          0.067          0.26            0.0267           0.016                    0 0.5 0.375

Peaks in that Monte Carlo, polymorph S4
spins  peak of m's variance (K)  maximum of smoothed C (K)  its height (k_B a spin)
480    10.84                     10.6                       1.81
1344   10.45                     10                         1.87
3520   10.01                     10                         1.87
peak of m's variance for 8 sets of couplings drawn from the fit's errors, each cooled through half as many temperatures, 480 spins (K): 4.75, 11.73, 10.4, 10.65, 7.49, 13.13, 2.15, 12.32
their standard deviation (K): 3.92
m at the lowest temperature (0.542 K), from the smallest cell to the largest: 0.981, 0.980, 0.978
the largest cell's strongest wavevector at the 45 temperatures below the peak: 0 0.5 0.5 at 45
its highest m there: 0.978

The lowest order after its own relaxation in r²SCAN+U+D4, polymorph S4. A supercell has its own k-mesh, so this energy doesn't compare with the primitive cell's
state         atoms  volume (Å³ an atom)  space group  E (eV)        gap (eV)  moments (μB)
lowest order  40     13.206               P-1          -72445.63426  3.223     Ni +0.01,+0.01,+1.66,-1.66,+0.01,+0.01,-1.66,+1.66



Our DFT code, the lowest of the runs with spin–orbit coupling, polymorph S4. Fully relativistic potentials give this energy a zero of its own.
r²SCAN+U gives a shell that isn't half full too little orbital moment, in an f shell by several times, so its orbital and total moments here are unreliable
Magnetization: |M| = 0.0000 μB,  M = (+0.0000, +0.0000, -0.0000) μB
E sigma→0 (E₀):  -72403.212112 eV
--- Hubbard shell moments (per corrected site; Tr N in electrons; μ in μ_B) ---
  shell 0 (Ni): Tr N=8.5315  μ_S=(-0.0001, -0.0060, -0.0070)  μ_L=(+0.0026, +0.0178, -0.0387)  μ=(+0.0026, +0.0118, -0.0457)
  shell 1 (Ni): Tr N=8.5314  μ_S=(+0.0001, +0.0060, +0.0070)  μ_L=(-0.0026, -0.0178, +0.0387)  μ=(-0.0026, -0.0118, +0.0458)
  shell 2 (Ni): Tr N=8.2610  μ_S=(-0.0000, +1.2128, +1.2126)  μ_L=(+0.0000, +0.0643, +0.0578)  μ=(+0.0000, +1.2771, +1.2704)
  shell 3 (Ni): Tr N=8.2610  μ_S=(+0.0000, -1.2128, -1.2126)  μ_L=(-0.0000, -0.0643, -0.0578)  μ=(-0.0000, -1.2771, -1.2705)
  shell 4 (Ni): Tr N=8.5315  μ_S=(+0.0001, +0.0060, +0.0070)  μ_L=(-0.0026, -0.0178, +0.0387)  μ=(-0.0026, -0.0118, +0.0457)
  (the other shells' lines are left out)

Our DFT code, high-frequency dielectric tensor by linear response in HSE06, polymorph S4, and the hybrid's share of exact exchange
  3.685    0.129    0.014
  0.129    3.664   -0.432
  0.014   -0.432    3.784
3 / trace = 3 / 11.134 = 0.269
Our DFT code warned that the k-mesh looks too coarse for this response.

On the structure relaxed in r2SCAN+EpsX+D4, polymorph S4 (40 atoms, P-1, 12.923 Å³ an atom). The gaps are between the points of a coarse k-mesh, and so are upper limits
method and order                E (eV)        gap (eV)  net moment (μB)  moments (μB)
r2SCAN+EpsX+D4, lowest order    -72433.4603   5.295     0.0              Ni +0.02,+0.01,+1.65,-1.65,+0.01,+0.02,-1.65,+1.65
r2SCAN+EpsX+D4, parallel spins  -72433.45179  5.318     8.0              Ni +0.02,+0.02,+1.65,+1.65,+0.02,+0.02,+1.65,+1.65
HSE06+D4, lowest order          -72332.18549  3.362     0.0              Ni -0.00,+0.00,+1.58,-1.58,+0.00,-0.00,-1.58,+1.58 Br -0.11,+0.09,-0.09,+0.11,+0.11,-0.09,+0.09,-0.11

The lowest order's own cell after that relaxation, and its moments over 0.3 μB, polymorph S4
a =   3.7682  -0.0030  -0.0879  (Å; length 3.769)
b =  -1.0696   7.3181   9.2337  (Å; length 11.830)
c =  -0.3077  -7.5428   9.2616  (Å; length 11.948)
element  fractional position   moment (μB)
Ni       0.5172 0.2354 0.8884  +1.65
Ni       0.4837 0.7646 0.1111  -1.65
Ni       0.0177 0.7355 0.3883  -1.65
Ni       0.9841 0.2646 0.6111  +1.65

### Limits

An order is the lowest only among the collinear ones that were tried, and on the one state of the open shells that they started from. Any temperature is for classical spins with fitted couplings. For an open f shell that isn't half filled, those leave out the shell's large anisotropy, and the temperature is no prediction.

## Charges and bonding of NiH2BrN in polymorph S4

It is one ordered structure, in space group P-1.

Bader's analysis divides space at the surfaces across which the electron density has no gradient, so that each nucleus has a basin. The basins were found in the density of all electrons, rebuilt from the projector-augmented waves, with the weights of Yu and Trinkle in critic2. The smooth valence density was then added up in them, since a grid can't resolve the cusps at the nuclei.

The cell has 20 atoms, and these vectors in Å, which fix the axes x, y and z and all fractional coordinates: a₁ = (3.7428, -0.0108, -0.0526); a₂ = (1.4776, 7.4043, -0.0196); a₃ = (1.2726, -0.0864, 9.1161). The density is that of r²SCAN+rVV10 in VASP at 600 eV, on a 6×3×3 mesh of k-points, and is tabulated on a grid of 64×128×160 points. A Hubbard U − J of 2.2 eV on the d shell of Ni is added, as calculated in VASP for this composition, chosen within the range tried to match HSE06's moment, and the structure is kept as it was relaxed, without a U and with the relaxation's own spins. The spins are in the lowest collinear order that was found for a cell of 20 atoms, with all parallel.

```
       N       E                     dE             d eps       ncg     rms          rms(c)
DAV:   1     0.275449961766E+04    0.27545E+04   -0.64204E+04 15108   0.364E+03
DAV:   2     0.382544779088E+03   -0.23720E+04   -0.22121E+04 16616   0.123E+03
DAV:   3    -0.130456288052E+03   -0.51300E+03   -0.47286E+03 18656   0.748E+02
DAV:   4    -0.209860751711E+03   -0.79404E+02   -0.74184E+02 18556   0.352E+02
DAV:   5    -0.219789609390E+03   -0.99289E+01   -0.95031E+01 18728   0.161E+02
DAV:   6    -0.221158845955E+03   -0.13692E+01   -0.13076E+01 18536   0.406E+01    0.458E+01
DAV:   7    -0.167398193741E+03    0.53761E+02   -0.19559E+02 16328   0.402E+02    0.212E+01
DAV:   8    -0.166915452021E+03    0.48274E+00   -0.17453E+01 16280   0.134E+02    0.119E+01
DAV:   9    -0.167414382561E+03   -0.49893E+00   -0.56402E+00 18168   0.689E+01    0.764E+00
DAV:  10    -0.167800465712E+03   -0.38608E+00   -0.20069E+00 18800   0.295E+01    0.443E+00
DAV:  11    -0.167965747292E+03   -0.16528E+00   -0.67347E-01 18816   0.384E+01    0.203E+00
DAV:  12    -0.167987631960E+03   -0.21885E-01   -0.23769E-01 17504   0.126E+01    0.948E-01
DAV:  13    -0.167981582775E+03    0.60492E-02   -0.20488E-02 18472   0.658E+00    0.564E-01
DAV:  14    -0.167981744405E+03   -0.16163E-03   -0.16155E-02 18400   0.556E+00    0.211E-01
DAV:  15    -0.167982446087E+03   -0.70168E-03   -0.59112E-03 17648   0.132E+00    0.104E-01
DAV:  16    -0.167982679797E+03   -0.23371E-03   -0.52866E-04 18456   0.839E-01    0.608E-02
DAV:  17    -0.167982826799E+03   -0.14700E-03   -0.38047E-04 17528   0.820E-01    0.452E-02
DAV:  18    -0.167982833029E+03   -0.62309E-05   -0.11960E-04 15872   0.513E-01    0.250E-02
DAV:  19    -0.167982857288E+03   -0.24259E-04   -0.58195E-05 13128   0.374E-01    0.186E-02
DAV:  20    -0.167982893428E+03   -0.36140E-04   -0.32573E-05  9200   0.301E-01    0.157E-02
DAV:  21    -0.167982929964E+03   -0.36536E-04   -0.12036E-04 11336   0.493E-01    0.112E-02
DAV:  22    -0.167982946197E+03   -0.16233E-04   -0.43339E-05  8784   0.263E-01    0.795E-03
DAV:  23    -0.167982955276E+03   -0.90784E-05   -0.50439E-05  8648   0.113E-01    0.616E-03
DAV:  24    -0.167982959910E+03   -0.46344E-05   -0.28197E-05  6816   0.218E-01
   1 F= -.16798296E+03 E0= -.16798296E+03  d E =-.183199E-26  mag=     4.0000
```

This is critic2's table, with the atoms in order of atomic number. Volumes are in bohr³, each of 0.14818 Å³. The last column has the valence electrons in each basin, and the columns cp, ncp and mult, which label the sites, aren't used. Nor are Pop and Lap, the sums of the whole density and its Laplacian, which the cusps spoil.

```
* Integrated atomic properties
# Integrable properties 1 to 4
# Id   cp   ncp   Name  Z   mult     Volume            Pop             Lap          electrons
  1    1    1      H    1   --   2.44515267E+01  6.18628563E-01 -1.04362220E-02  6.17096366E-01
  2    2    2      H    1   --   2.84098733E+01  5.85889511E-01 -2.94435597E-01  5.84336733E-01
  3    3    2      H    1   --   2.84098733E+01  5.85889511E-01 -2.94435597E-01  5.84336733E-01
  4    4    3      H    1   --   2.39672567E+01  5.98259480E-01 -3.75044450E-02  5.96707290E-01
  5    5    4      H    1   --   2.66921741E+01  6.08943036E-01 -8.53810965E-03  6.07391387E-01
  6    6    1      H    1   --   2.44515267E+01  6.18628563E-01 -1.04362220E-02  6.17096366E-01
  7    7    4      H    1   --   2.66921741E+01  6.08943036E-01 -8.53810965E-03  6.07391387E-01
  8    8    3      H    1   --   2.39672567E+01  5.98259480E-01 -3.75044450E-02  5.96707290E-01
  9    9    5      N    7   --   9.07999213E+01  8.15158009E+00  2.42490522E-02  6.17269055E+00
  10   10   6      N    7   --   8.82017207E+01  8.22099433E+00  1.24507856E-01  6.23066318E+00
  11   11   5      N    7   --   9.07999213E+01  8.15158009E+00  2.42490522E-02  6.17269055E+00
  12   12   6      N    7   --   8.82017207E+01  8.22099433E+00  1.24507856E-01  6.23066318E+00
  13   13   7      Ni   28  --   8.44912083E+01  2.60255712E+01 -8.62022057E-01  1.71534290E+01
  14   14   7      Ni   28  --   8.44912083E+01  2.60255712E+01 -8.62022057E-01  1.71534290E+01
  15   15   8      Ni   28  --   7.22149871E+01  2.64997392E+01  2.52995517E-03  1.69431371E+01
  16   16   8      Ni   28  --   7.22149871E+01  2.64997392E+01  2.52995514E-03  1.69431371E+01
  17   17   9      Br   35  --   2.03794871E+02  3.45041296E+01  1.10473583E-01  7.57499418E+00
  18   18   10     Br   35  --   2.11581392E+02  4.08763313E+01  9.51175985E-01  7.51955459E+00
  19   19   10     Br   35  --   2.11581392E+02  4.08763313E+01  9.51175985E-01  7.51955459E+00
  20   20   9      Br   35  --   2.03794871E+02  3.45041296E+01  1.10473584E-01  7.57499418E+00
------------------------------------------------------------------------------------------------
  Sum                            1.70920986E+03  2.93380133E+02 -1.24232569E-11  1.28000001E+02
```

critic2 took 4.2 s, reading the grids included, with 16 threads (AMD EPYC).

The basins hold 128.000 of the cell's 128 valence electrons, and fill 253.28 of its 253.28 Å³. An atom's charge is the valence count that the calculation gives it, less the electrons N in its basin. Its radius is that of a sphere of the basin's volume.

The moments are sums of VASP's spin density in soft-edged spheres round the atoms, as large as can be without overlapping (radii Ni 0.85 Å, Br 1.09 Å). They miss the spin between the spheres, so they can lie below VASP's projected moments.

| Site | Atoms | Fractional position | Valence | N | Charge (e) | Volume (Å³) | Radius (Å) | Moment in a sphere (μB) |
| --- | --- | --- | --- | --- | --- | --- | --- | --- |
| Ni1 | 2 | 0.526 0.107 0.373 | 18 | 17.153 | +0.847 | 12.52 | 1.44 | +0.01, +0.01 |
| Ni2 | 2 | 0.275 0.346 0.124 | 18 | 16.943 | +1.057 | 10.70 | 1.37 | +1.56, +1.56 |
| H1 | 2 | 0.788 0.981 0.820 | 1 | 0.617 | +0.383 | 3.62 | 0.95 | 0.00, 0.00 |
| H2 | 2 | 0.551 0.779 0.369 | 1 | 0.584 | +0.416 | 4.21 | 1.00 | 0.00, 0.00 |
| H3 | 2 | 0.630 0.022 0.112 | 1 | 0.597 | +0.403 | 3.55 | 0.95 | 0.00, 0.00 |
| H4 | 2 | 0.869 0.115 0.588 | 1 | 0.607 | +0.393 | 3.96 | 0.98 | 0.00, 0.00 |
| Br1 | 2 | 0.856 0.315 0.929 | 7 | 7.575 | -0.575 | 30.20 | 1.93 | +0.10, +0.10 |
| Br2 | 2 | 0.703 0.392 0.318 | 7 | 7.520 | -0.520 | 31.35 | 1.96 | +0.08, +0.08 |
| N1 | 2 | 0.604 0.114 0.572 | 5 | 6.173 | -1.173 | 13.46 | 1.48 | 0.00, 0.00 |
| N2 | 2 | 0.414 0.092 0.180 | 5 | 6.231 | -1.231 | 13.07 | 1.46 | +0.03, +0.03 |

For an error bar the charges were found again in r²SCAN+U with lighter settings: 500 eV, a 3×2×1 mesh, a grid of 54×108×128 points and no rVV10.

```
* Integrated atomic properties
# Integrable properties 1 to 4
# Id   cp   ncp   Name  Z   mult     Volume            Pop             Lap          electrons
  1    1    1      H    1   --   2.42248563E+01  6.02211282E-01  3.53813846E-02  6.00552081E-01
  2    2    2      H    1   --   2.77516120E+01  5.67727336E-01 -5.16799872E-02  5.66054354E-01
  3    3    2      H    1   --   2.77516120E+01  5.67727336E-01 -5.16799872E-02  5.66054354E-01
  4    4    3      H    1   --   2.34560550E+01  5.83270937E-01 -1.10331684E-01  5.81640240E-01
  5    5    4      H    1   --   2.64333837E+01  5.95806713E-01  1.28355571E-02  5.94161000E-01
  6    6    1      H    1   --   2.42248563E+01  6.02211282E-01  3.53813846E-02  6.00552081E-01
  7    7    4      H    1   --   2.64333837E+01  5.95806713E-01  1.28355572E-02  5.94161000E-01
  8    8    3      H    1   --   2.34560550E+01  5.83270937E-01 -1.10331684E-01  5.81640240E-01
  9    9    5      N    7   --   9.16272440E+01  8.18478619E+00  6.48973385E-02  6.19854731E+00
  10   10   6      N    7   --   8.88525367E+01  8.28029819E+00 -1.14967526E-01  6.25668741E+00
  11   11   5      N    7   --   9.16272440E+01  8.18478619E+00  6.48973386E-02  6.19854731E+00
  12   12   6      N    7   --   8.88525367E+01  8.28029819E+00 -1.14967526E-01  6.25668741E+00
  13   13   7      Ni   28  --   8.44270442E+01  2.58040655E+01  8.33820480E-02  1.71606187E+01
  14   14   7      Ni   28  --   8.44270442E+01  2.58040655E+01  8.33820480E-02  1.71606187E+01
  15   15   8      Ni   28  --   7.20117539E+01  2.72678346E+01 -1.70237153E-01  1.69379509E+01
  16   16   8      Ni   28  --   7.20117539E+01  2.72678346E+01 -1.70237153E-01  1.69379509E+01
  17   17   9      Br   35  --   2.04000619E+02  3.95898627E+01  1.01781446E+00  7.57970603E+00
  18   18   10     Br   35  --   2.11819826E+02  3.45134549E+01 -7.67094440E-01  7.52408482E+00
  19   19   10     Br   35  --   2.11819826E+02  3.45134549E+01 -7.67094440E-01  7.52408482E+00
  20   20   9      Br   35  --   2.04000619E+02  3.95898627E+01  1.01781446E+00  7.57970603E+00
------------------------------------------------------------------------------------------------
  Sum                            1.70920986E+03  2.91978637E+02  3.30202532E-12  1.28000006E+02
```

critic2 took 3.1 s, reading the grids included, with 16 threads (AMD EPYC).

Then they were found with those settings in the hybrid HSE06, with no U.

```
       N       E                     dE             d eps       ncg     rms          rms(c)
DAV:   1    -0.113826183221E+03   -0.11383E+03   -0.15321E+00  2232   0.301E+01    0.100E+00
DAV:   2    -0.113845249163E+03   -0.19066E-01   -0.23382E-01  2296   0.112E+01    0.540E-01
DAV:   3    -0.113847343624E+03   -0.20945E-02   -0.30074E-02  2172   0.460E+00    0.392E-01
DAV:   4    -0.113846010223E+03    0.13334E-02   -0.37279E-03  1440   0.239E+00    0.293E-01
DAV:   5    -0.113844942698E+03    0.10675E-02   -0.86400E-04  1024   0.115E+00    0.218E-01
DAV:   6    -0.113844605554E+03    0.33714E-03   -0.20369E-03  1164   0.751E-01    0.157E-01
DAV:   7    -0.113844564446E+03    0.41108E-04   -0.12004E-03   972   0.702E-01    0.114E-01
DAV:   8    -0.113844584638E+03   -0.20192E-04   -0.78362E-04   884   0.519E-01    0.834E-02
DAV:   9    -0.113844600882E+03   -0.16243E-04   -0.36785E-04   764   0.542E-01    0.613E-02
DAV:  10    -0.113844625747E+03   -0.24866E-04   -0.34695E-04   712   0.465E-01    0.458E-02
DAV:  11    -0.113844650323E+03   -0.24576E-04   -0.27046E-04   704   0.471E-01    0.339E-02
DAV:  12    -0.113844672691E+03   -0.22368E-04   -0.22419E-04   704   0.439E-01    0.259E-02
DAV:  13    -0.113844693224E+03   -0.20533E-04   -0.19196E-04   704   0.418E-01    0.193E-02
DAV:  14    -0.113844711122E+03   -0.17898E-04   -0.16497E-04   680   0.378E-01
   1 F= -.11384471E+03 E0= -.11384471E+03  d E =-.577277E-24  mag=     4.0000
```

```
* Integrated atomic properties
# Integrable properties 1 to 4
# Id   cp   ncp   Name  Z   mult     Volume            Pop             Lap          electrons
  1    1    1      H    1   --   2.41408562E+01  6.00617957E-01  3.25415199E-02  5.99053776E-01
  2    2    2      H    1   --   2.76497750E+01  5.67002940E-01 -5.53529623E-02  5.65444634E-01
  3    3    2      H    1   --   2.76497699E+01  5.67002765E-01 -5.53532103E-02  5.65444409E-01
  4    4    3      H    1   --   2.33132437E+01  5.80820064E-01 -1.17620517E-01  5.79271015E-01
  5    5    4      H    1   --   2.62588177E+01  5.91917724E-01  1.22083629E-02  5.90435314E-01
  6    6    1      H    1   --   2.41408672E+01  6.00618254E-01  3.25413636E-02  5.99054040E-01
  7    7    4      H    1   --   2.62588256E+01  5.91918003E-01  1.22081750E-02  5.90435576E-01
  8    8    3      H    1   --   2.33132335E+01  5.80819830E-01 -1.17620723E-01  5.79270828E-01
  9    9    5      N    7   --   9.19155897E+01  8.19342798E+00  5.77983276E-02  6.20700864E+00
  10   10   6      N    7   --   8.88696085E+01  8.28206717E+00 -9.69559669E-02  6.25845456E+00
  11   11   5      N    7   --   9.19155726E+01  8.19342750E+00  5.77983437E-02  6.20700815E+00
  12   12   6      N    7   --   8.88696323E+01  8.28206757E+00 -9.69568729E-02  6.25845513E+00
  13   13   7      Ni   28  --   8.40597758E+01  2.57958662E+01  8.92508715E-02  1.71523341E+01
  14   14   7      Ni   28  --   8.40597740E+01  2.57958655E+01  8.92512234E-02  1.71523339E+01
  15   15   8      Ni   28  --   7.25354913E+01  2.72809922E+01 -1.27574764E-01  1.69516807E+01
  16   16   8      Ni   28  --   7.25354907E+01  2.72809923E+01 -1.27574578E-01  1.69516809E+01
  17   17   9      Br   35  --   2.04004070E+02  3.95852021E+01  1.00165573E+00  7.57456499E+00
  18   18   10     Br   35  --   2.11857710E+02  3.45114649E+01 -7.95949594E-01  7.52175509E+00
  19   19   10     Br   35  --   2.11857702E+02  3.45114650E+01 -7.95949666E-01  7.52175493E+00
  20   20   9      Br   35  --   2.04004056E+02  3.95852012E+01  1.00165494E+00  7.57456490E+00
------------------------------------------------------------------------------------------------
  Sum                            1.70920986E+03  2.91978757E+02  2.78399526E-12  1.28000006E+02
```

The error bar is the root of the sum of the squares of the two changes in each element's mean. It covers the settings and the choice between these two functionals, and not the choice of how to divide space.

| Element | First run (e) | Lighter settings (e) | HSE06 (e) | ± |
| --- | --- | --- | --- | --- |
| Ni | +0.952 | +0.951 | +0.948 | 0.003 |
| H | +0.399 | +0.414 | +0.416 | 0.016 |
| Br | -0.547 | -0.552 | -0.548 | 0.006 |
| N | -1.202 | -1.228 | -1.233 | 0.026 |

Hirshfeld's rule divides space otherwise. It shares the density at each point among the atoms in proportion to their free, neutral densities, and usually gives smaller charges. Here it was applied to the smooth valence density of the first run.

```
* Integrated atomic properties
# Integrable properties 1 to 4
# Id   cp   ncp   Name  Z   mult     Volume            Pop             Lap          electrons
  1    1    1      H    1   --   3.59652493E+01  9.34567229E-01  1.05438318E+00  9.29631508E-01
  2    2    2      H    1   --   4.75790520E+01  9.24342728E-01  1.06291021E+00  9.19458179E-01
  3    3    2      H    1   --   4.75790520E+01  9.24342728E-01  1.06291021E+00  9.19458179E-01
  4    4    3      H    1   --   3.80471770E+01  9.35967433E-01  1.04996562E+00  9.30964406E-01
  5    5    4      H    1   --   3.79515650E+01  9.17162707E-01  1.03474681E+00  9.12634009E-01
  6    6    1      H    1   --   3.59652493E+01  9.34567229E-01  1.05438318E+00  9.29631508E-01
  7    7    4      H    1   --   3.79515650E+01  9.17162707E-01  1.03474681E+00  9.12634009E-01
  8    8    3      H    1   --   3.80471770E+01  9.35967433E-01  1.04996562E+00  9.30964406E-01
  9    9    5      N    7   --   6.15009127E+01  7.18537889E+00 -2.17622574E+00  5.22183285E+00
  10   10   6      N    7   --   6.01428137E+01  7.24497032E+00 -2.26001075E+00  5.26878271E+00
  11   11   5      N    7   --   6.15009127E+01  7.18537889E+00 -2.17622574E+00  5.22183285E+00
  12   12   6      N    7   --   6.01428137E+01  7.24497032E+00 -2.26001075E+00  5.26878271E+00
  13   13   7      Ni   28  --   1.15016195E+02  2.68045283E+01  5.87861593E-01  1.79081911E+01
  14   14   7      Ni   28  --   1.15016195E+02  2.68045283E+01  5.87861593E-01  1.79081911E+01
  15   15   8      Ni   28  --   1.14918549E+02  2.74187060E+01  1.11437450E+00  1.78312336E+01
  16   16   8      Ni   28  --   1.14918549E+02  2.74187060E+01  1.11437450E+00  1.78312336E+01
  17   17   9      Br   35  --   1.66229684E+02  3.39657339E+01 -7.94668274E-01  7.05423376E+00
  18   18   10     Br   35  --   1.77253733E+02  4.03587088E+01 -6.73337141E-01  7.02303817E+00
  19   19   10     Br   35  --   1.77253733E+02  4.03587088E+01 -6.73337142E-01  7.02303817E+00
  20   20   9      Br   35  --   1.66229684E+02  3.39657339E+01 -7.94668274E-01  7.05423376E+00
------------------------------------------------------------------------------------------------
  Sum                            1.70920986E+03  2.93380133E+02  8.85543527E-10  1.28000001E+02
```

critic2 took 7.9 s, reading the grids included, with 16 threads (AMD EPYC).

| Element | Valence | Mean N | Hirshfeld charge (e) | Bader charge (e) |
| --- | --- | --- | --- | --- |
| Ni | 18 | 17.870 | +0.130 | +0.952 |
| H | 1 | 0.923 | +0.077 | +0.399 |
| Br | 7 | 7.039 | -0.039 | -0.547 |
| N | 5 | 5.245 | -0.245 | -1.202 |

The nominal charges are oxidation states that were assumed with the composition, and not calculated, so they need not be this structure's. Against them the mean Bader charges are Ni +0.95 for +2 (48%), H +0.40 for +1 (40%), Br -0.55 for -1 (55%) and N -1.20 for -3 (40%).

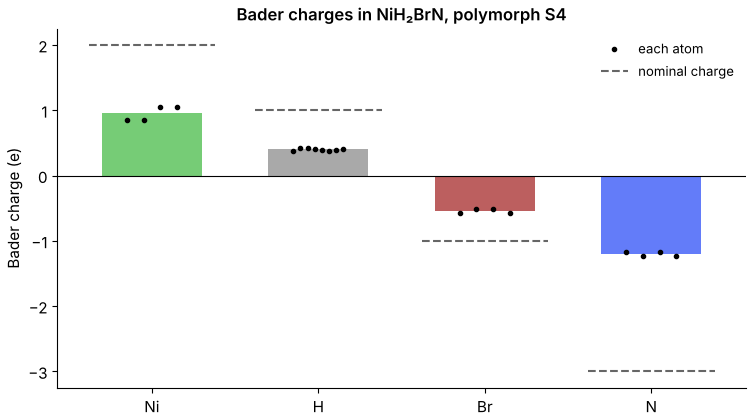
The Bader charge of each atom (dots) and each element's mean (bars), with the assumed nominal charges (dashed).

Neighbours are pairs with no third atom in the sphere that they span, and within 1.2 times either atom's nearest distance, with each distance scaled by the two covalent radii. A contact with under a fifth of the density of the densest one between the same elements is left out, as is one whose line dips twice. Along each pair's straight line the density of all electrons was interpolated, and its least value found. That lies close to the bond critical point of an unbent bond. It is low where closed shells touch, and higher where electrons are shared. Its place divides the distance into two radii.

| Pair | Distance (Å) | In the cell | Least density (e/Å³) | First radius (Å) | Second radius (Å) |
| --- | --- | --- | --- | --- | --- |
| H1–N2 | 1.019 | 2 | 2.302 | 0.25 | 0.76 |
| H3–N2 | 1.021 | 2 | 2.288 | 0.26 | 0.77 |
| H2–N1 | 1.022 | 2 | 2.280 | 0.26 | 0.77 |
| H4–N1 | 1.023 | 2 | 2.268 | 0.26 | 0.77 |
| Ni1–N1 | 1.871 | 2 | 0.865 | 0.90 | 0.97 |
| Ni1–N2 | 1.883 | 2 | 0.820 | 0.90 | 0.98 |
| Ni1–N1 | 1.896 | 2 | 0.790 | 0.91 | 0.99 |
| Ni2–N2 | 1.963 | 2 | 0.693 | 0.94 | 1.02 |
| Ni1–Br2 | 2.401 | 2 | 0.400 | 1.01 | 1.39 |
| Ni2–Br1 | 2.566 | 2 | 0.299 | 1.10 | 1.46 |
| Ni2–Br1 | 2.571 | 2 | 0.299 | 1.11 | 1.47 |
| Ni2–Br2 | 2.583 | 2 | 0.293 | 1.11 | 1.47 |
| Ni2–Br2 | 2.609 | 2 | 0.274 | 1.12 | 1.49 |
| Ni2–Br1 | 2.620 | 2 | 0.269 | 1.13 | 1.49 |

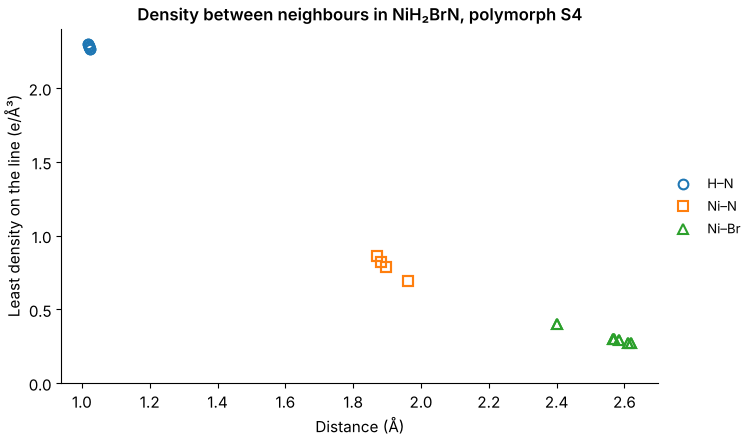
The least electron density on the straight line between each pair of neighbours, against their distance.

This is the density in e/Å³ along the densest contact of each pair of elements, against the share of the way from the first atom to the second.

| Share | H–N, 1.02 Å | Ni–N, 1.87 Å | Ni–Br, 2.40 Å |
| --- | --- | --- | --- |
| 0.15 | 2.43 | 31.1 | 20.1 |
| 0.20 | 2.33 | 18 | 7.78 |
| 0.25 | 2.3 | 8.58 | 2.79 |
| 0.30 | 2.33 | 3.94 | 1.1 |
| 0.35 | 2.4 | 1.95 | 0.561 |
| 0.40 | 2.51 | 1.17 | 0.412 |
| 0.45 | 2.67 | 0.902 | 0.41 |
| 0.50 | 2.86 | 0.873 | 0.485 |
| 0.55 | 3.09 | 0.987 | 0.621 |
| 0.60 | 3.36 | 1.23 | 0.824 |
| 0.65 | 3.67 | 1.6 | 1.11 |
| 0.70 | 4.19 | 2.12 | 1.52 |
| 0.75 | 5.64 | 2.78 | 2.44 |
| 0.80 | 10.7 | 3.57 | 6.25 |
| 0.85 | 29.4 | 4.93 | 25 |

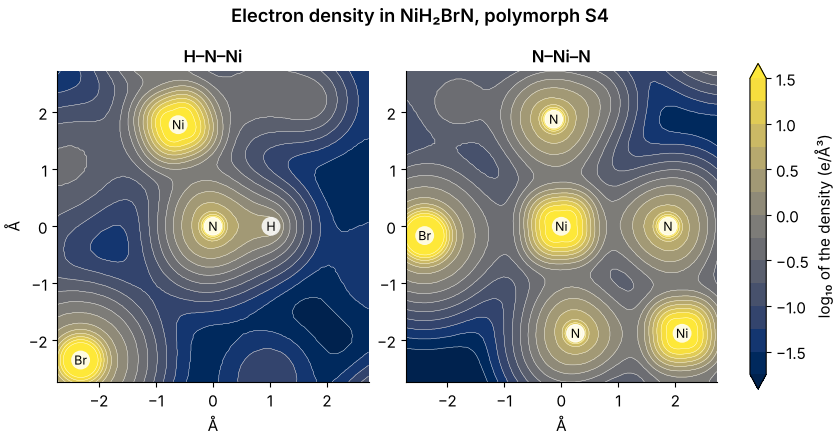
The density of all electrons in planes through H–N–Ni and N–Ni–N, with contours a quarter of a decade apart. Atoms within 0.35 Å of a plane are labelled.

The electron localisation function, ELF, is near 1 where electrons pair, 0.5 in a uniform gas, and near 0 between closed shells. It was found from the smooth valence orbitals, as the mean of the two spins', on a grid of 24×48×56 points, so it is only qualitative near a nucleus, and means nothing inside the cores. These are its values along the same lines.

| Share | H–N | Ni–N | Ni–Br |
| --- | --- | --- | --- |
| 0.25 | 0.98 | 0.41 | 0.22 |
| 0.30 | 0.97 | 0.26 | 0.10 |
| 0.35 | 0.96 | 0.16 | 0.06 |
| 0.40 | 0.95 | 0.12 | 0.08 |
| 0.45 | 0.92 | 0.17 | 0.27 |
| 0.50 | 0.89 | 0.37 | 0.59 |
| 0.55 | 0.83 | 0.67 | 0.80 |
| 0.60 | 0.75 | 0.86 | 0.86 |
| 0.65 | 0.63 | 0.90 | 0.88 |
| 0.70 | 0.49 | 0.89 | 0.87 |
| 0.75 | 0.34 | 0.84 | 0.83 |

| Pair | Mean ELF where the density is least |
| --- | --- |
| H–N | 0.98 |
| Ni–N | 0.26 |
| Ni–Br | 0.17 |

Its maxima above 0.6 that lie over 0.45 Å from every nucleus mark bonding pairs, lone pairs, or the closed outer shell of an anion or a cation. One this close to a heavy atom can lie inside its core. In a void with almost no density the function is unreliable. Those over 0.5 Å beyond the nearest atom's covalent radius aren't listed. This is the highest beside each site.

| Nearest site | ELF | Fractional position | Distance (Å) | Next nearest | Its distance (Å) |
| --- | --- | --- | --- | --- | --- |
| Br2 | 0.91 | 0.375 0.521 0.625 | 0.83 | H2 | 2.23 |
| N1 | 0.91 | 0.583 0.125 0.500 | 0.68 | Ni1 | 1.23 |
| Br1 | 0.91 | 0.083 0.750 0.143 | 0.81 | H1 | 2.21 |
| N2 | 0.91 | 0.625 0.833 0.857 | 0.65 | H3 | 1.31 |

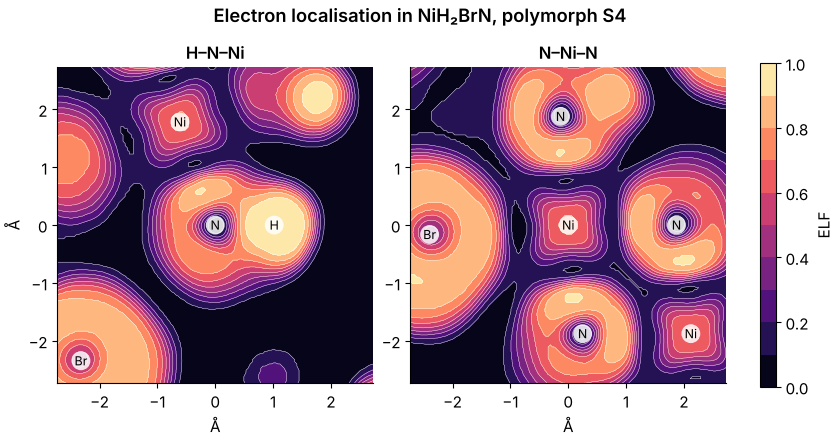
The electron localisation function of the valence electrons in planes through H–N–Ni and N–Ni–N. Atoms within 0.35 Å of a plane are labelled, and values inside their cores mean nothing. Any specks or ragged edges where the density is low are numerical noise.

VASP averages an electron's electrostatic energy in the smooth density over a small sphere round each nucleus. Between atoms of one element, a lower energy tends to bind the core electrons more tightly. It isn't a core level, which also feels exchange and correlation, and the true shape of the atom's own shells inside its sphere. So calculated core levels can split by more or less. These are VASP's values in eV, with the atoms in order of atomic number.

```
 average (electrostatic) potential at core
       1 -36.0064       2 -36.0048       3 -36.0048       4 -36.0327       5 -36.0791
       6 -36.0064       7 -36.0791       8 -36.0327       9-123.8821      10-123.6619
      11-123.8821      12-123.6618      13 -89.7244      14 -89.7244      15 -91.7969
      16 -91.7969      17 -68.2060      18 -68.1089      19 -68.1089      20 -68.2060
```

| Site | Energy at the core (eV) | Below the element's mean (eV) | Madelung potential of the Bader charges (V) | Of the nominal charges (V) |
| --- | --- | --- | --- | --- |
| Ni1 | -89.724 | -1.04 | -10.84 | -26.74 |
| Ni2 | -91.797 | +1.04 | -9.11 | -17.45 |
| H1 | -36.006 | -0.02 | -9.50 | -23.76 |
| H2 | -36.005 | -0.03 | -10.57 | -26.39 |
| H3 | -36.033 | 0.00 | -9.53 | -23.10 |
| H4 | -36.079 | +0.05 | -9.97 | -26.10 |
| Br1 | -68.206 | +0.05 | +6.53 | +12.49 |
| Br2 | -68.109 | -0.05 | +4.80 | +9.23 |
| N1 | -123.882 | +0.11 | +15.91 | +39.46 |
| N2 | -123.662 | -0.11 | +17.71 | +42.79 |

The Madelung potentials are Ewald sums over point charges at the other nuclei. A higher one binds electrons more tightly, but it leaves out the atom's own charge and the shapes of its neighbours, so it need not follow small shifts. Their energy, E = ½ Σ qV, is -4.06 eV per atom with the Bader charges and -22.81 with the nominal ones.

## Thermal expansion and heat capacity of polymorph S4

The phonons here are calculated in the learned interatomic potential that was used for the structure search.

A harmonic crystal doesn't expand. A real one does because its frequencies change with strain, so that straining it can lower the phonons' free energy at the cost of some elastic energy. Two routes are taken. The first expands to first order about the static structure, which gives every direction. The second finds the least of the free energy over several volumes, which also gives the bulk modulus against temperature, but it keeps the static shape of the cell at each volume. Neither includes the change of frequency that the phonons' own amplitudes bring.

### Polymorph S4

The structure (P-1, 20 atoms) was taken from DFT and relaxed again in the learned potential, since phonons need a structure at rest in the forces that are used. Its volume went from 12.664 to 12.747 Å³ per atom, a change of 0.7%, and the furthest that an atom moved within the cell was 0.107 Å. The conventional cell is then a = 3.736, b = 7.543 and c = 9.334 Å, with α = 88.8°, β = 81.4° and γ = 78.6°.

The force constants come from moving each of the 20 atoms of the primitive cell by ±0.02 Å along three axes, in a supercell of 400 atoms whose shortest repeat is 18.5 Å. On a mesh of 16×8×6 wave vectors, which avoids Γ, the frequencies reach 105.41 THz and average 25.85 THz. The lowest is 0.15 THz, so none is imaginary.

The mesh's modes are spread as follows, per atom of the crystal. Each mode is divided among the elements by their shares of its kinetic energy.

| Frequency (THz) | All | H | N | Ni | Br |
| --- | --- | --- | --- | --- | --- |
| 0.00 to 3.51 | 0.5210 | 0.0109 | 0.0492 | 0.1512 | 0.3097 |
| 3.51 to 7.03 | 0.7921 | 0.0630 | 0.1123 | 0.3286 | 0.2881 |
| 7.03 to 10.54 | 0.0870 | 0.0165 | 0.0218 | 0.0470 | 0.0017 |
| 14.06 to 17.57 | 0.4375 | 0.1344 | 0.2515 | 0.0512 | 0.0004 |
| 17.57 to 21.08 | 0.1625 | 0.0714 | 0.0736 | 0.0174 | 0.0001 |
| 21.08 to 24.60 | 0.0987 | 0.0970 | 0.0011 | 0.0006 | 0.0000 |
| 24.60 to 28.11 | 0.2013 | 0.1663 | 0.0316 | 0.0033 | 0.0000 |
| 28.11 to 31.63 | 0.1000 | 0.0803 | 0.0191 | 0.0006 | 0.0000 |
| 45.68 to 49.20 | 0.2000 | 0.1850 | 0.0150 | 0.0000 | 0.0000 |
| 101.91 to 105.42 | 0.4000 | 0.3751 | 0.0249 | 0.0000 | 0.0000 |

#### Heat capacity and entropy

With x = hν/kT, a mode adds k·x²eˣ/(eˣ − 1)² to the heat capacity, k[x/(eˣ − 1) − ln(1 − e⁻ˣ)] to the entropy, and hν/2 + kT ln(1 − e⁻ˣ) to the free energy. These are averaged over the mesh, and given per atom. The mean square frequency is 1746.00 THz², which corresponds to a Debye temperature of (h/k)·√(5⟨ν²⟩/3) = 2589 K.

| T (K) | Free energy (meV) | Energy (meV) | Entropy (k) | Cv (k) | Cv (J/(g K)) |
| --- | --- | --- | --- | --- | --- |
| 0 | 160.35 | 160.35 | 0.0000 | 0.0000 | 0.0000 |
| 30 | 160.27 | 160.53 | 0.1008 | 0.2161 | 0.0581 |
| 40 | 160.15 | 160.78 | 0.1824 | 0.3595 | 0.0967 |
| 50 | 159.95 | 161.15 | 0.2781 | 0.5027 | 0.1352 |
| 75 | 159.07 | 162.57 | 0.5410 | 0.7962 | 0.2141 |
| 100 | 157.62 | 164.51 | 0.7993 | 0.9970 | 0.2681 |
| 125 | 155.64 | 166.83 | 1.0384 | 1.1456 | 0.3080 |
| 150 | 153.16 | 169.43 | 1.2585 | 1.2691 | 0.3412 |
| 200 | 146.87 | 175.36 | 1.6532 | 1.4782 | 0.3974 |
| 250 | 138.98 | 182.12 | 2.0022 | 1.6512 | 0.4440 |
| 300 | 129.67 | 189.55 | 2.3163 | 1.7934 | 0.4822 |
| 350 | 119.06 | 197.53 | 2.6018 | 1.9098 | 0.5135 |
| 400 | 107.28 | 205.97 | 2.8632 | 2.0054 | 0.5392 |
| 450 | 94.42 | 214.79 | 3.1041 | 2.0847 | 0.5605 |
| 500 | 80.56 | 223.92 | 3.3273 | 2.1513 | 0.5784 |
| 600 | 50.11 | 242.94 | 3.7294 | 2.2573 | 0.6069 |
| 700 | 16.42 | 262.76 | 4.0838 | 2.3394 | 0.6290 |
| 800 | −20.16 | 283.22 | 4.4007 | 2.4069 | 0.6471 |
| 900 | −59.34 | 304.21 | 4.6876 | 2.4647 | 0.6627 |
| 1000 | −100.88 | 325.67 | 4.9499 | 2.5155 | 0.6763 |

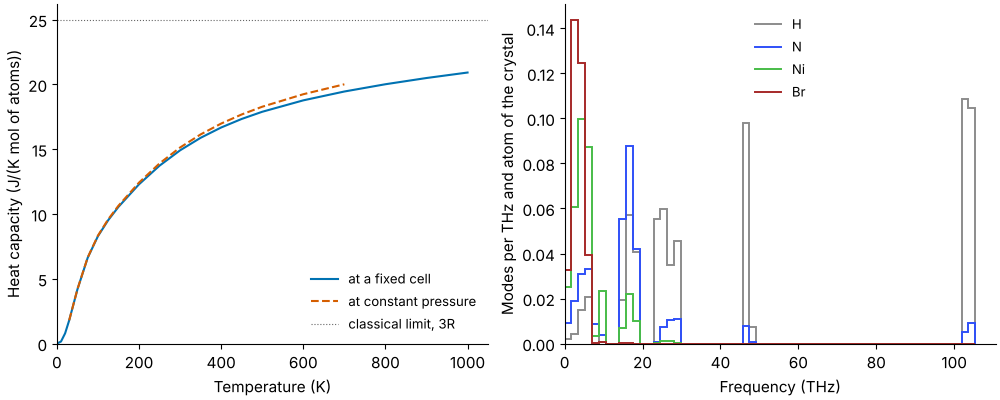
The lattice's heat capacity in S4 (left), and the density of the phonons from which it comes, divided among the elements by their shares of each mode's kinetic energy (right). The curve at constant pressure ends before the strain from warming passes 1.7% in the mean or 3% in one direction.

#### Stiffness

The cell was strained by ±0.6% in each of the six Voigt directions, with shears as engineering strains, and its atoms were relaxed each time. x, y and z are the Cartesian axes in which the conventional cell's unit vectors are a = (1.000, 0.000, 0.000), b = (0.198, 0.980, 0.000), c = (0.150, −0.009, 0.989). Stresses are in GPa, and positive in tension.

| Strain | xx | yy | zz | yz | xz | xy | Energy (meV/atom) | Largest shift (Å) |
| --- | --- | --- | --- | --- | --- | --- | --- | --- |
| +xx | 0.285 | 0.100 | 0.084 | −0.037 | −0.001 | −0.002 | 0.069 | 0.007 |
| −xx | −0.297 | −0.103 | −0.088 | 0.037 | 0.001 | 0.003 | 0.070 | 0.007 |
| +yy | 0.098 | 0.286 | 0.216 | −0.088 | −0.006 | 0.007 | 0.069 | 0.014 |
| −yy | −0.104 | −0.307 | −0.227 | 0.085 | 0.006 | −0.007 | 0.072 | 0.013 |
| +zz | 0.085 | 0.218 | 0.302 | −0.168 | −0.010 | 0.005 | 0.073 | 0.018 |
| −zz | −0.088 | −0.225 | −0.314 | 0.169 | 0.011 | −0.005 | 0.075 | 0.018 |
| +yz | −0.037 | −0.087 | −0.170 | 0.178 | 0.004 | −0.003 | 0.043 | 0.008 |
| −yz | 0.037 | 0.086 | 0.167 | −0.179 | −0.003 | 0.003 | 0.043 | 0.008 |
| +xz | −0.001 | −0.006 | −0.010 | 0.003 | 0.022 | −0.019 | 0.005 | 0.017 |
| −xz | 0.002 | 0.007 | 0.011 | −0.004 | −0.023 | 0.019 | 0.006 | 0.017 |
| +xy | −0.002 | 0.006 | 0.004 | −0.004 | −0.019 | 0.062 | 0.015 | 0.014 |
| −xy | 0.003 | −0.009 | −0.006 | 0.003 | 0.019 | −0.061 | 0.014 | 0.015 |

Each column of the stiffness is the difference between two such stresses over 0.012. So C₁₁ = (0.285 − (−0.297))/0.012 = 48.5 GPa. Making the matrix symmetric and giving it the relaxed structure's symmetry changes no entry by more than 0.1 GPa.

| C (GPa) | xx | yy | zz | yz | xz | xy |
| --- | --- | --- | --- | --- | --- | --- |
| xx | 48.5 | 16.9 | 14.4 | −6.2 | −0.2 | −0.4 |
| yy | 16.9 | 49.4 | 36.9 | −14.4 | −1.1 | 1.2 |
| zz | 14.4 | 36.9 | 51.4 | −28.1 | −1.7 | 0.8 |
| yz | −6.2 | −14.4 | −28.1 | 29.7 | 0.6 | −0.6 |
| xz | −0.2 | −1.1 | −1.7 | 0.6 | 3.7 | −3.2 |
| xy | −0.4 | 1.2 | 0.8 | −0.6 | −3.2 | 10.3 |

Its least eigenvalue is 2.4 GPa, so it resists every strain. Its inverse is the compliance S, and one over the sum of S's upper left nine entries is the static bulk modulus under even pressure, 19.7 GPa.

#### Grüneisen parameters

The force constants were calculated again in each of the twelve strained cells. A mode with eigenvector e and angular frequency ω then has γᵢ = −⟨e|∂D/∂εᵢ|e⟩/(2ω²) = −∂ln ω/∂εᵢ, where D is the dynamical matrix, and its volume parameter is the mean of γ along x, y and z. The optical modes at Γ are these. Modes within 0.005 THz share their mean. No separate long-range electric term is added to the phonons, so the splitting of longitudinal from transverse optical modes is missing at Γ and rough near it.

| Mode | THz | Mostly | γ xx | γ yy | γ zz | γ volume |
| --- | --- | --- | --- | --- | --- | --- |
| 4 | 0.98 | N 39% | 5.98 | −5.99 | −7.35 | −2.45 |
| 5 | 1.61 | Br 61% | 1.36 | 0.90 | 1.20 | 1.16 |
| 6 | 2.10 | Br 58% | 0.52 | 1.49 | 1.38 | 1.13 |
| 7 | 2.23 | Br 48% | 0.52 | 1.76 | 1.33 | 1.20 |
| 8 | 2.84 | Br 93% | 2.01 | 1.45 | 1.53 | 1.66 |
| 9 | 2.93 | Br 88% | 1.15 | 0.68 | 0.17 | 0.67 |
| 10 | 3.45 | Br 72% | 0.62 | 0.57 | 0.59 | 0.59 |
| 11 | 3.56 | Br 87% | 0.57 | 1.70 | 2.08 | 1.45 |
| 12 | 3.84 | Br 62% | 0.49 | 1.06 | 0.81 | 0.78 |
| 13 | 3.95 | Ni 47% | −0.02 | 0.48 | 0.43 | 0.30 |
| 14 | 4.00 | Br 50% | 0.78 | 0.84 | 0.50 | 0.71 |
| 15 | 4.26 | Br 44% | 1.86 | 0.35 | 0.61 | 0.94 |
| 16 | 4.32 | Br 52% | 1.91 | 0.75 | 0.69 | 1.12 |
| 17 | 4.62 | Ni 55% | 1.65 | 0.39 | 0.66 | 0.90 |
| 18 | 4.68 | Br 37% | 1.57 | 0.80 | 0.78 | 1.05 |
| 19 | 4.95 | Br 52% | 0.41 | 1.93 | 1.47 | 1.27 |
| 20 | 5.40 | Ni 54% | 1.07 | 1.01 | 1.26 | 1.11 |
| 21 | 5.43 | Ni 31% | 0.52 | 0.40 | 0.53 | 0.48 |
| 22 | 5.74 | Ni 58% | 0.52 | 1.12 | 0.84 | 0.83 |
| 23 | 5.85 | Ni 66% | 1.05 | 0.65 | 0.67 | 0.79 |
| 24 | 6.01 | Ni 46% | 0.18 | 0.58 | 0.71 | 0.49 |
| 25 | 6.57 | Ni 66% | 0.57 | 0.68 | 0.82 | 0.69 |
| 26 | 6.72 | H 39% | 0.38 | 0.53 | 0.45 | 0.46 |
| 27 | 6.96 | N 36% | −0.09 | 0.67 | 0.94 | 0.51 |
| 28 | 9.21 | Ni 82% | 0.12 | 0.40 | 0.48 | 0.33 |
| 29 | 14.70 | N 80% | 0.14 | 0.79 | 0.68 | 0.54 |
| 30 | 15.44 | N 71% | 0.17 | 0.60 | 0.73 | 0.50 |
| 31 | 15.82 | N 64% | 0.06 | 0.74 | 0.55 | 0.45 |
| 32 | 16.18 | N 52% | −0.07 | 0.64 | 0.52 | 0.37 |
| 33 | 16.48 | N 52% | 0.00 | 0.76 | 0.60 | 0.45 |
| 34 | 16.79 | H 56% | −0.15 | 0.77 | 0.66 | 0.43 |
| 35 | 16.99 | N 57% | 0.16 | 0.60 | 0.72 | 0.49 |
| 36 | 17.32 | N 46% | 0.10 | 0.50 | 0.62 | 0.41 |
| 37 | 17.61 | N 72% | −0.01 | 0.50 | 0.34 | 0.28 |
| 38 | 17.87 | H 71% | −0.01 | 0.36 | 0.40 | 0.25 |
| 39 | 17.91 | N 58% | −0.05 | 0.54 | 0.34 | 0.28 |
| 40 | 18.52 | H 60% | 0.17 | 0.25 | 0.31 | 0.24 |
| 41 | 23.06 | H 97% | −0.29 | 0.04 | −0.01 | −0.09 |
| 42 | 24.27 | H 99% | −0.34 | 0.13 | 0.03 | −0.06 |
| 43 | 25.49 | H 87% | 0.02 | 0.01 | −0.29 | −0.08 |
| 44 | 26.27 | H 95% | −0.01 | 0.25 | 0.02 | 0.08 |
| 45 | 26.39 | H 77% | −0.03 | 0.06 | −0.07 | −0.01 |
| 46 | 26.64 | H 72% | −0.04 | 0.06 | 0.00 | 0.00 |
| 47 | 28.47 | H 81% | −0.06 | 0.13 | −0.03 | 0.01 |
| 48 | 28.88 | H 79% | −0.05 | 0.15 | 0.02 | 0.04 |
| 49 | 46.18 | H 92% | 0.02 | −0.01 | 0.01 | 0.01 |
| 50 | 46.91 | H 92% | −0.06 | 0.02 | −0.01 | −0.02 |
| 51 | 47.32 | H 93% | 0.05 | 0.04 | −0.03 | 0.02 |
| 52 | 47.40 | H 92% | 0.04 | 0.01 | 0.00 | 0.02 |
| 53 | 102.44 | H 96% | 0.02 | 0.02 | 0.00 | 0.01 |
| 54 | 102.44 | H 96% | 0.02 | 0.02 | 0.00 | 0.01 |
| 55 | 103.07 | H 96% | 0.04 | 0.06 | 0.06 | 0.05 |
| 56 | 103.09 | H 96% | 0.04 | 0.06 | 0.06 | 0.05 |
| 57 | 104.66 | H 92% | 0.02 | 0.02 | 0.01 | 0.02 |
| 58 | 104.73 | H 92% | 0.02 | 0.02 | 0.01 | 0.02 |
| 59 | 105.30 | H 92% | 0.03 | 0.07 | 0.06 | 0.05 |
| 60 | 105.33 | H 92% | 0.03 | 0.07 | 0.06 | 0.05 |

Over the whole mesh, with the branches numbered by frequency at each wave vector:

| Branch | Range (THz) | Mean γ | Its standard deviation | Heat capacity at 300 K (k) | Mostly |
| --- | --- | --- | --- | --- | --- |
| 1 | 0.15 to 2.13 | 1.44 | 0.79 | 0.996 | Br 47% |
| 2 | 0.25 to 2.32 | 1.32 | 0.84 | 0.995 | Br 48% |
| 3 | 0.35 to 2.62 | 1.08 | 1.02 | 0.993 | Br 44% |
| 4 | 0.97 to 2.85 | 1.24 | 0.96 | 0.991 | Br 44% |
| 5 | 1.40 to 2.94 | 1.04 | 0.59 | 0.989 | Br 51% |
| 6 | 1.69 to 3.05 | 1.06 | 0.31 | 0.987 | Br 50% |
| 7 | 2.20 to 3.18 | 1.06 | 0.20 | 0.983 | Br 66% |
| 8 | 2.74 to 3.26 | 1.19 | 0.29 | 0.980 | Br 79% |
| 9 | 2.91 to 3.42 | 1.09 | 0.24 | 0.978 | Br 81% |
| 10 | 3.03 to 3.57 | 1.04 | 0.20 | 0.976 | Br 76% |
| 11 | 3.23 to 3.74 | 1.09 | 0.21 | 0.974 | Br 73% |
| 12 | 3.45 to 3.91 | 0.90 | 0.29 | 0.971 | Br 64% |
| 13 | 3.82 to 4.09 | 0.48 | 0.26 | 0.968 | Br 42% |
| 14 | 3.96 to 4.27 | 0.58 | 0.19 | 0.965 | Br 51% |
| 15 | 4.15 to 4.44 | 0.73 | 0.23 | 0.961 | Br 53% |
| 16 | 4.33 to 4.67 | 1.12 | 0.32 | 0.958 | Br 45% |
| 17 | 4.51 to 4.84 | 1.32 | 0.25 | 0.955 | Ni 47% |
| 18 | 4.63 to 4.98 | 1.27 | 0.30 | 0.953 | Ni 45% |
| 19 | 4.81 to 5.12 | 0.99 | 0.20 | 0.949 | Ni 41% |
| 20 | 5.09 to 5.40 | 0.79 | 0.21 | 0.944 | Ni 41% |
| 21 | 5.19 to 5.65 | 0.91 | 0.11 | 0.940 | Ni 59% |
| 22 | 5.36 to 5.82 | 0.74 | 0.14 | 0.936 | Ni 50% |
| 23 | 5.60 to 5.98 | 0.78 | 0.11 | 0.932 | Ni 45% |
| 24 | 5.98 to 6.26 | 0.50 | 0.05 | 0.924 | Ni 54% |
| 25 | 6.45 to 6.70 | 0.73 | 0.07 | 0.913 | Ni 64% |
| 26 | 6.71 to 7.01 | 0.50 | 0.08 | 0.905 | N 38% |
| 27 | 6.86 to 7.47 | 0.30 | 0.10 | 0.896 | N 40% |
| 28 | 9.17 to 9.23 | 0.32 | 0.01 | 0.838 | Ni 82% |
| 29 | 14.66 to 14.72 | 0.56 | 0.01 | 0.644 | N 79% |
| 30 | 15.13 to 15.48 | 0.49 | 0.02 | 0.618 | N 61% |
| 31 | 15.48 to 15.91 | 0.39 | 0.05 | 0.608 | N 63% |
| 32 | 15.94 to 16.45 | 0.42 | 0.03 | 0.588 | N 50% |
| 33 | 16.36 to 16.54 | 0.49 | 0.04 | 0.579 | N 63% |
| 34 | 16.58 to 16.92 | 0.39 | 0.04 | 0.567 | H 46% |
| 35 | 16.90 to 17.00 | 0.45 | 0.04 | 0.560 | N 53% |
| 36 | 17.18 to 17.32 | 0.40 | 0.01 | 0.550 | N 45% |
| 37 | 17.35 to 17.61 | 0.28 | 0.03 | 0.542 | N 63% |
| 38 | 17.66 to 18.07 | 0.29 | 0.02 | 0.529 | N 47% |
| 39 | 17.93 to 18.22 | 0.30 | 0.01 | 0.520 | N 52% |
| 40 | 18.53 to 19.09 | 0.17 | 0.03 | 0.492 | H 63% |
| 41 | 23.04 to 24.20 | −0.06 | 0.02 | 0.342 | H 98% |
| 42 | 24.27 to 24.61 | −0.03 | 0.04 | 0.320 | H 99% |
| 43 | 24.94 to 25.69 | −0.08 | 0.04 | 0.295 | H 89% |
| 44 | 25.76 to 26.27 | 0.00 | 0.05 | 0.278 | H 87% |
| 45 | 26.05 to 26.65 | 0.00 | 0.03 | 0.270 | H 81% |
| 46 | 26.65 to 26.95 | 0.03 | 0.02 | 0.259 | H 72% |
| 47 | 28.48 to 28.73 | 0.01 | 0.01 | 0.220 | H 81% |
| 48 | 28.76 to 28.89 | 0.04 | 0.01 | 0.215 | H 80% |
| 49 | 46.18 to 46.67 | 0.01 | 0.01 | 0.033 | H 92% |
| 50 | 46.69 to 47.02 | 0.00 | 0.01 | 0.031 | H 92% |
| 51 | 46.89 to 47.40 | 0.01 | 0.01 | 0.030 | H 92% |
| 52 | 47.20 to 47.52 | 0.00 | 0.01 | 0.029 | H 93% |
| 53 | 102.44 to 102.52 | 0.02 | 0.00 | 0.000 | H 96% |
| 54 | 102.45 to 102.57 | 0.02 | 0.00 | 0.000 | H 96% |
| 55 | 103.03 to 103.07 | 0.05 | 0.00 | 0.000 | H 96% |
| 56 | 103.08 to 103.11 | 0.05 | 0.00 | 0.000 | H 96% |
| 57 | 104.66 to 104.69 | 0.02 | 0.00 | 0.000 | H 92% |
| 58 | 104.70 to 104.76 | 0.02 | 0.00 | 0.000 | H 92% |
| 59 | 105.30 to 105.39 | 0.05 | 0.00 | 0.000 | H 92% |
| 60 | 105.33 to 105.41 | 0.05 | 0.00 | 0.000 | H 92% |

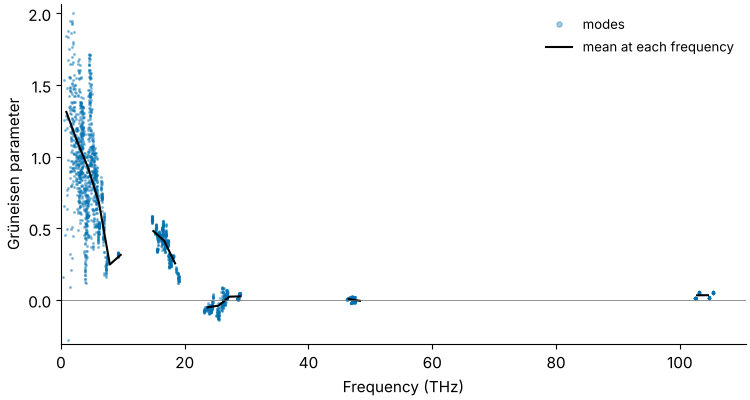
The volume Grüneisen parameters of 2,500 modes of S4 picked at random from the mesh, of which 29 lie outside the plot. A positive one softens as the crystal swells. Modes with a negative one hold 4.2% of the heat capacity at 300 K.

#### Expansion to first order

Warming at a fixed cell builds up a thermal pressure, positive in compression, whose slope with temperature is Σ c·γᵢ/V over the modes, where c is a mode's heat capacity. Letting the cell yield turns that into α = S·Σ c·γ/V. At 300 K, Cv = 1.7934 k per atom and V = 12.747 Å³ per atom, so Cv/V = 1.9425 MPa/K.

| Direction | γ, weighted by heat capacity | Thermal pressure's slope (MPa/K) | α (10⁻⁶/K) |
| --- | --- | --- | --- |
| xx | 0.906 | 1.759 | 29.95 |
| yy | 0.713 | 1.384 | 2.62 |
| zz | 0.666 | 1.294 | 32.67 |
| yz | −0.086 | −0.166 | 33.07 |
| xz | −0.051 | −0.099 | −5.71 |
| xy | 0.063 | 0.122 | 10.18 |

The first three add up to a volume coefficient of 65.2×10⁻⁶/K, and the shears are engineering strains. The tensor's principal values are −5.6, 30.9, 40.0×10⁻⁶/K. Zero-point motion alone swells the static cell by 0.84% in volume. The heat capacity at constant pressure adds T·V·α·C·α, which is 0.0263 k per atom at 300 K.

| T (K) | γ = αBV/Cv | α along a (10⁻⁶/K) | along b | along c | α volume | Volume over the static one (%) | Cp (J/(K mol of atoms)) |
| --- | --- | --- | --- | --- | --- | --- | --- |
| 30 | 1.669 | 7.55 | −2.20 | 17.38 | 19.82 | 0.860 | 1.799 |
| 40 | 1.376 | 11.50 | −1.72 | 20.21 | 27.19 | 0.883 | 2.994 |
| 50 | 1.214 | 15.14 | −1.33 | 22.16 | 33.54 | 0.914 | 4.189 |
| 75 | 1.025 | 21.77 | −0.59 | 25.11 | 44.84 | 1.013 | 6.646 |
| 100 | 0.939 | 25.51 | 0.05 | 26.74 | 51.41 | 1.134 | 8.335 |
| 125 | 0.881 | 27.58 | 0.72 | 27.84 | 55.48 | 1.268 | 9.592 |
| 150 | 0.835 | 28.72 | 1.48 | 28.70 | 58.24 | 1.410 | 10.640 |
| 200 | 0.760 | 29.70 | 3.05 | 30.00 | 61.75 | 1.711 | 12.422 |
| 250 | 0.704 | 29.95 | 4.48 | 30.88 | 63.87 | 2.025 | 13.904 |
| 300 | 0.662 | 29.95 | 5.67 | 31.45 | 65.24 | 2.348 | 15.130 |
| 350 | 0.631 | 29.88 | 6.62 | 31.82 | 66.16 | 2.677 | 16.140 |
| 400 | 0.606 | 29.79 | 7.38 | 32.06 | 66.81 | 3.010 | 16.978 |
| 450 | 0.587 | 29.70 | 7.97 | 32.22 | 67.28 | 3.345 | 17.680 |
| 500 | 0.572 | 29.63 | 8.45 | 32.33 | 67.63 | 3.682 | 18.276 |
| 600 | 0.549 | 29.51 | 9.15 | 32.45 | 68.10 | 4.361 | 19.241 |
| 700 | 0.532 | 29.43 | 9.63 | 32.52 | 68.40 | 5.044 | 20.007 |

Under 30 K the mesh is too coarse for the few modes that count. By 800 K the strain from warming has passed 1.7% in the mean or 3% in one direction, and a theory of first order gives no value.

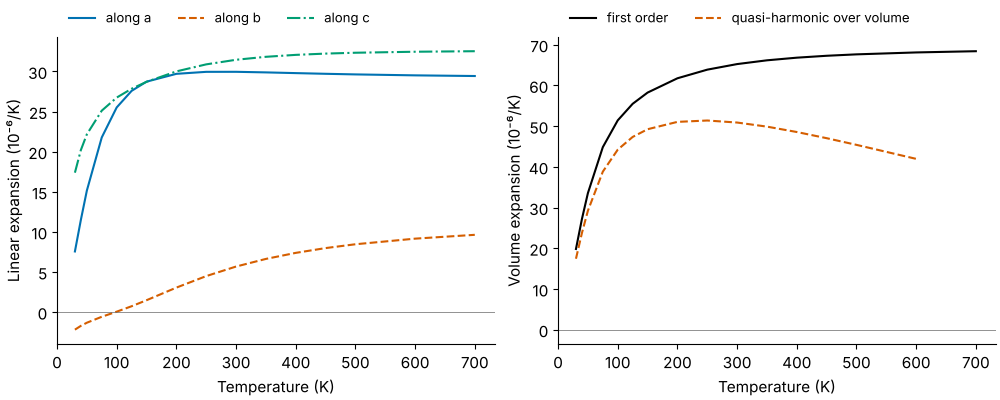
The coefficients of thermal expansion of S4, along the conventional cell's axes to first order (left) and of its volume (right). The first-order curves end before the strain from warming passes 1.7% in the mean or 3% in one direction. The quasi-harmonic curve ends where its least free energy leaves the volumes in the fit, or at 1,000 K.

#### The quasi-harmonic approximation over volume

At each of these volumes the cell's shape and the atoms were relaxed in the static potential, and the phonons were calculated again. Energies are in meV per atom, the static one being measured from the static minimum.

| Change (%) | Volume (Å³/atom) | Static energy | Static pressure (GPa) | Lowest mode (THz) | Mean (THz) | Phonons' free energy at 0 K | 300 K | 600 K | 900 K | In the fit |
| --- | --- | --- | --- | --- | --- | --- | --- | --- | --- | --- |
| −3.5 | 12.301 | 1.12 | 0.861 | 0.20 | 25.941 | 160.93 | 131.14 | 52.81 | −55.39 | yes |
| −2.0 | 12.492 | 0.34 | 0.451 | 0.18 | 25.897 | 160.65 | 130.47 | 51.59 | −57.18 | yes |
| −1.0 | 12.620 | 0.08 | 0.212 | 0.17 | 25.871 | 160.49 | 130.05 | 50.83 | −58.29 | yes |
| 0.0 | 12.747 | 0.00 | 0.000 | 0.15 | 25.848 | 160.35 | 129.67 | 50.11 | −59.34 | yes |
| 1.0 | 12.875 | 0.07 | −0.183 | 0.14 | 25.829 | 160.23 | 129.32 | 49.48 | −60.28 | yes |
| 2.0 | 13.002 | 0.28 | −0.339 | 0.12 | 25.814 | 160.14 | 129.04 | 48.93 | −61.08 | yes |
| 3.5 | 13.193 | 0.80 | −0.514 | 0.10 | 25.801 | 160.06 | 128.70 | 48.27 | −62.07 | yes |
| 5.0 | 13.384 | 1.47 | −0.588 | 0.15i | 25.810 | 160.11 | 128.71 | 48.27 | −62.07 | no |
| 7.0 | 13.639 | 2.46 | −0.740 | 0.08 | 25.811 | 160.12 | 128.58 | 47.97 | −62.54 | no |
| 9.5 | 13.958 | 4.27 | −1.067 | 0.09 | 25.765 | 159.84 | 127.82 | 46.56 | −64.61 | no |

Modes that are imaginary or under 0.1 THz are left out of the sums, and take their entropy with them. So the fit uses the longest run of volumes round the static one in which a real lowest mode keeps a third of its frequency, the share that is left out changes by under 0.05%, the cell relaxed, and the results lie on smooth curves.

The static energy is fitted by a third-order Birch–Murnaghan curve, which gives the calculated pressures within 0.02 GPa, and the phonons' free energy by a parabola, which misses it at 300 K by at most 0.014 meV per atom. Their sum F is least at the equilibrium volume. There B = V·∂²F/∂V², α = (∂s/∂V)/B with s the entropy, and Cp = Cv + T·V·B·α².

| T (K) | Volume (Å³/atom) | B (GPa) | α volume (10⁻⁶/K) | The same to first order | Cp (J/(K mol of atoms)) |
| --- | --- | --- | --- | --- | --- |
| 0 | 12.8417 | 20.5 | 0.0 | 0.0 | 0.000 |
| 50 | 12.8506 | 20.4 | 29.2 | 33.5 | 4.219 |
| 75 | 12.8617 | 20.3 | 38.8 | 44.8 | 6.669 |
| 100 | 12.8751 | 20.2 | 44.2 | 51.4 | 8.348 |
| 125 | 12.8898 | 20.1 | 47.3 | 55.5 | 9.594 |
| 150 | 12.9055 | 20.1 | 49.2 | 58.2 | 10.631 |
| 200 | 12.9380 | 19.9 | 51.0 | 61.8 | 12.392 |
| 250 | 12.9713 | 19.9 | 51.4 | 63.9 | 13.849 |
| 300 | 13.0045 | 19.8 | 50.9 | 65.2 | 15.047 |
| 350 | 13.0373 | 19.8 | 49.9 | 66.2 | 16.027 |
| 400 | 13.0694 | 19.9 | 48.6 | 66.8 | 16.832 |
| 450 | 13.1006 | 20.0 | 47.0 | 67.3 | 17.499 |
| 500 | 13.1310 | 20.1 | 45.4 | 67.6 | 18.058 |
| 600 | 13.1885 | 20.4 | 42.0 | 68.1 | 18.945 |

By 700 K the least free energy has left the volumes in the fit, and no value is given.

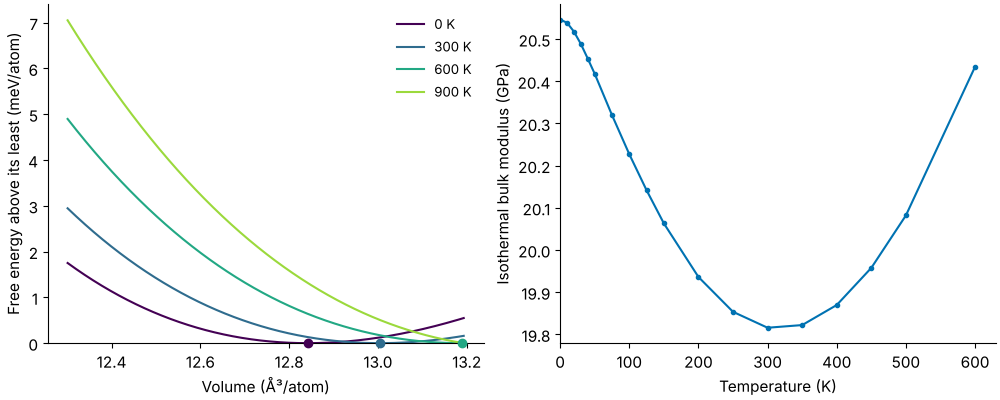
The fitted quasi-harmonic free energy of S4 against volume, each curve measured from its own lowest value, with a dot on each minimum that lies inside the range (left). The bulk modulus is the curvature at the minimum (right).

#### Error bars

The first-order calculation was repeated with a supercell of 160 atoms, a mesh of 12×6×4 and strains of ±1.0%. Its lowest mode is 0.20 THz. At 300 K the two runs give the following.

| Run | α along a (10⁻⁶/K) | along b | along c | α volume | γ = αBV/Cv | Static B (GPa) | Cp (J/(K mol of atoms)) | Entropy (J/(K mol of atoms)) |
| --- | --- | --- | --- | --- | --- | --- | --- | --- |
| Main | 29.95 | 5.67 | 31.45 | 65.24 | 0.66 | 19.71 | 15.13 | 19.26 |
| Repeated | 29.54 | 6.81 | 30.84 | 63.93 | 0.65 | 19.80 | 15.12 | 19.26 |

The fit over volume was repeated without an outer volume.

| Fit | B (GPa) | α volume (10⁻⁶/K) |
| --- | --- | --- |
| All volumes | 19.82 | 50.88 |
| Without the smallest | 20.39 | 48.97 |

| Value | Source | Arithmetic | Change |
| --- | --- | --- | --- |
| Volume expansion, first order (10⁻⁶/K) | supercell, mesh and strain | 63.93 − 65.24 | −1.31 |
| Volume expansion, first order (10⁻⁶/K) | the two theories | 50.88 − 65.24 | −14.36 |
| Volume expansion, quasi-harmonic over volume (10⁻⁶/K) | the two theories | 65.24 − 50.88 | 14.36 |
| Volume expansion, quasi-harmonic over volume (10⁻⁶/K) | the fit's range | 48.97 − 50.88 | −1.91 |
| Grüneisen parameter, αBV/Cv | supercell, mesh and strain | 0.65 − 0.66 | −0.01 |
| Grüneisen parameter, αBV/Cv | the two theories | −14.36 × 0.0101, which is BV/Cv in 10⁶ K | −0.15 |
| Cp (J/(K mol of atoms)) | supercell, mesh and strain | 15.12 − 15.13 | −0.01 |
| Cp (J/(K mol of atoms)) | the expansion's bar | 2 × 14.42/76.54 × 0.22, which is Cp − Cv; 76.54 is the sum of the principal expansions without their signs | 0.08 |
| Vibrational entropy (J/(K mol of atoms)) | supercell, mesh and strain | 19.26 − 19.26 | 0.00 |
| Static bulk modulus (GPa) | supercell, mesh and strain | 19.80 − 19.71 | 0.09 |
| Bulk modulus, quasi-harmonic over volume (GPa) | the fit's range | 20.39 − 19.82 | 0.57 |

A value's bar is the root of the sum of the squares of its changes, and at least one in the last place that is printed.

### The polymorph's values

| At 300 K | Value | Error bar | The bar covers |
| --- | --- | --- | --- |
| Volume expansion, first order (10⁻⁶/K) | 65.2 | ±14.4 | supercell, mesh and strain; the two theories |
| Volume expansion, quasi-harmonic over volume (10⁻⁶/K) | 50.9 | ±14.5 | the two theories; the fit's range |
| Grüneisen parameter, αBV/Cv | 0.66 | ±0.15 | supercell, mesh and strain; the two theories |
| Cp (J/(K mol of atoms)) | 15.13 | ±0.08 | supercell, mesh and strain; the expansion's bar |
| Vibrational entropy (J/(K mol of atoms)) | 19.26 | ±0.01 | supercell, mesh and strain |
| Static bulk modulus (GPa) | 19.7 | ±0.1 | supercell, mesh and strain |
| Bulk modulus, quasi-harmonic over volume (GPa) | 19.8 | ±0.6 | the fit's range |
| Cp (J/(g K)) | 0.489 | ±0.003 | supercell, mesh and strain; the expansion's bar |
| Debye temperature of the hot limit, from the mean square frequency (K) | 2589 | not calculated | nothing |

The linear expansion of S4 at 300 K, to first order and in 10⁻⁶/K, is:

| Run | Along a | Along b | Along c | Least principal value | Middle | Greatest |
| --- | --- | --- | --- | --- | --- | --- |
| Main | 30.0 | 5.7 | 31.5 | −5.6 | 30.9 | 40.0 |
| Repeated with other settings | 29.5 | 6.8 | 30.8 | −4.3 | 29.1 | 39.2 |

As a test, six supercells were drawn from the harmonic phonons' own distribution of displacements, with zero-point motion. This is the rms force that the harmonic constants miss in them, as a share of the whole, at the first of 100, 300 and 600 K where it passes 40%. A large share need not shift an element's mean frequency much.

| T (K) | All atoms of S4 | H | N | Ni | Br |
| --- | --- | --- | --- | --- | --- |
| 100 | 44% | 45% | 44% | 20% | 20% |

No bar covers anharmonicity beyond the quasi-harmonic level or the functional's error. The potential has no spins, so magnetic order, its heat capacity and its coupling to the lattice are left out. In S4 44% of the rms force at 100 K isn't harmonic, so its values at that temperature and above are rough. No separate long-range electric term is added to the phonons, so the splitting of longitudinal from transverse optical modes is missing at Γ and rough near it. Values above room temperature assume that the phase survives.

The route over volume fits a parabola to the phonons' free energy and entropy. On the same volumes, other polynomials give:

| T (K) | Fit | Volume expansion (10⁻⁶/K) | Bulk modulus (GPa) |
| --- | --- | --- | --- |
| 300 | Parabola, as above | 50.9 | 19.8 |
| 300 | Cubic | 46.5 | 21.6 |
| 300 | Quartic | 46.8 | 21.2 |

So these quasi-harmonic values hang on the fit's order, which no bar covers. The higher orders also follow the noise more, so they don't replace the parabola's.

The quasi-harmonic bulk modulus rises on warming here, which is suspect. The scan over volume keeps the shape of least static energy at each volume, and not that of least free energy. In another structure, where that was tested by freeing all six strains, it had left the expansion above 300 K too low. So the quasi-harmonic values are rough, most of all when hot.

## Thermal conductivity of the lattice of polymorph S4

The phonons here are calculated in the learned interatomic potential that was used for the structure search.

Phonons carry heat in two ways. Each mode travels as a particle until it is scattered, which gives κ = Σ c·v·v·τ/V from its heat capacity c, group velocity v and lifetime τ. Where branches lie closer together than their widths, heat also passes between them like a wave. That second part, the coherence, comes from the terms of the Green–Kubo formula that join two different branches at one wave vector, each weighted by a Lorentzian of their difference in frequency with the sum of their widths. It is negligible in simple crystals, but its share grows with temperature, and it can dominate in large or soft cells. Both need the modes' widths, and so the cubic part of the energy.

### Polymorph S4

The structure (20 atoms in the primitive cell) is at rest in the potential, and its harmonic constants come from a supercell of 400 atoms.

#### How anharmonic it is

Six supercells were drawn at each temperature from the harmonic phonons' own distribution of displacements, with zero-point motion and without modes under 0.3 THz. The measure is the rms of the force that the harmonic constants miss, over the rms of the whole force. Perturbation theory is taken here to be rough where that passes 0.4.

| T (K) | All atoms | H | N | Ni | Br |
| --- | --- | --- | --- | --- | --- |
| 100 | 0.438 | 0.446 | 0.443 | 0.205 | 0.199 |
| 300 | 0.484 | 0.509 | 0.478 | 0.264 | 0.326 |
| 600 | 0.584 | 0.639 | 0.562 | 0.334 | 0.405 |

#### Third-order force constants

Each atom of the primitive cell was moved by ±0.03 Å along each axis, together with each atom within 5.11 Å of it, in a supercell of 140 atoms. That took 31,104 supercells. From the force F on a third atom, Φ = −[F(+,+) − F(+,−) − F(−,+) + F(−,−)]/(4h²), where h is the step. The constants were kept for the 19,472 ordered sets of three atoms, the first in the primitive cell, that all lie within that range of one another. They should not depend on the order of the three, and averaging over the orders changed them by 0.23%. They should also sum to zero over any one atom, since moving the whole crystal costs nothing. The cut-off breaks that rule slightly, and restoring it changed them by 0.16%.

#### Widths

A mode decays into two others, or merges with one, at a rate given by the golden rule, and its width is that rate over 2π. The sum runs over a mesh of 360 wave vectors, of which 182 are distinct, with tetrahedra for the conservation of energy. Natural isotopes add a width that doesn't depend on temperature. Widths here are full widths in THz, and a lifetime is τ = 1/(2π × width). These are the optical modes at Γ. The rule fails for a mode that is wider than its frequency, and overstates the isotopes' width in a flat branch. No separate long-range electric term is added to the phonons, so the splitting of longitudinal from transverse optical modes is missing at Γ and rough near it.

| Mode | THz | Width at 100 K | 300 K | 600 K | From isotopes | Lifetime at 300 K (ps) |
| --- | --- | --- | --- | --- | --- | --- |
| 4 | 0.98 | 0.0191 | 0.0691 | 0.1436 | 0.0000 | 2.30 |
| 5 | 1.61 | 0.0148 | 0.0552 | 0.1131 | 0.0001 | 2.87 |
| 6 | 2.10 | 0.0091 | 0.0316 | 0.0646 | 0.0002 | 5.01 |
| 7 | 2.23 | 0.0098 | 0.0371 | 0.0766 | 0.0002 | 4.27 |
| 8 | 2.84 | 0.0216 | 0.0754 | 0.1535 | 0.0011 | 2.08 |
| 9 | 2.93 | 0.0164 | 0.0571 | 0.1160 | 0.0012 | 2.73 |
| 10 | 3.45 | 0.0194 | 0.0653 | 0.1329 | 0.0012 | 2.39 |
| 11 | 3.56 | 0.0237 | 0.0817 | 0.1659 | 0.0021 | 1.90 |
| 12 | 3.84 | 0.0166 | 0.0563 | 0.1142 | 0.0006 | 2.79 |
| 13 | 3.95 | 0.0146 | 0.0512 | 0.1043 | 0.0067 | 2.75 |
| 14 | 4.00 | 0.0197 | 0.0695 | 0.1418 | 0.0004 | 2.27 |
| 15 | 4.26 | 0.0230 | 0.0740 | 0.1510 | 0.0012 | 2.12 |
| 16 | 4.32 | 0.0250 | 0.0779 | 0.1567 | 0.0042 | 1.94 |
| 17 | 4.62 | 0.0227 | 0.0714 | 0.1441 | 0.0026 | 2.15 |
| 18 | 4.68 | 0.0219 | 0.0694 | 0.1407 | 0.0038 | 2.17 |
| 19 | 4.95 | 0.0609 | 0.1795 | 0.3589 | 0.0022 | 0.876 |
| 20 | 5.40 | 0.0255 | 0.0746 | 0.1491 | 0.0049 | 2.00 |
| 21 | 5.43 | 0.0745 | 0.2245 | 0.4503 | 0.0025 | 0.701 |
| 22 | 5.74 | 0.0499 | 0.1386 | 0.2756 | 0.0094 | 1.08 |
| 23 | 5.85 | 0.0555 | 0.1528 | 0.3033 | 0.0037 | 1.02 |
| 24 | 6.01 | 0.0571 | 0.1639 | 0.3292 | 0.0073 | 0.929 |
| 25 | 6.57 | 0.0861 | 0.2295 | 0.4548 | 0.0196 | 0.639 |
| 26 | 6.72 | 0.0449 | 0.1228 | 0.2493 | 0.0005 | 1.29 |
| 27 | 6.96 | 0.0702 | 0.1856 | 0.3697 | 0.0072 | 0.825 |
| 28 | 9.21 | 0.0590 | 0.1577 | 0.3211 | 0.1994 | 0.446 |
| 29 | 14.70 | 0.0132 | 0.0532 | 0.1120 | 0.0081 | 2.60 |
| 30 | 15.44 | 0.0155 | 0.0583 | 0.1209 | 0.0133 | 2.22 |
| 31 | 15.82 | 0.0135 | 0.0481 | 0.0992 | 0.0053 | 2.98 |
| 32 | 16.18 | 0.0619 | 0.1291 | 0.2484 | 0.0008 | 1.23 |
| 33 | 16.48 | 0.0807 | 0.1707 | 0.3270 | 0.0162 | 0.851 |
| 34 | 16.79 | 0.0185 | 0.0675 | 0.1427 | 0.0046 | 2.21 |
| 35 | 16.99 | 0.0159 | 0.0479 | 0.0981 | 0.0150 | 2.53 |
| 36 | 17.32 | 0.0255 | 0.0857 | 0.2061 | 0.0000 | 1.86 |
| 37 | 17.61 | 0.0508 | 0.1452 | 0.2901 | 0.0099 | 1.03 |
| 38 | 17.87 | 0.0471 | 0.1427 | 0.2898 | 0.0077 | 1.06 |
| 39 | 17.91 | 0.0245 | 0.0630 | 0.1332 | 0.0081 | 2.24 |
| 40 | 18.52 | 0.0796 | 0.2054 | 0.4265 | 0.0019 | 0.768 |
| 41 | 23.06 | 0.1220 | 0.3652 | 0.8697 | 0.0297 | 0.403 |
| 42 | 24.27 | 0.1324 | 0.4043 | 0.8383 | 0.0123 | 0.382 |
| 43 | 25.49 | 0.0426 | 0.1097 | 0.2174 | 0.1227 | 0.685 |
| 44 | 26.27 | 0.0253 | 0.0717 | 0.1430 | 0.0286 | 1.59 |
| 45 | 26.39 | 0.0379 | 0.0907 | 0.1741 | 0.0935 | 0.864 |
| 46 | 26.64 | 0.0355 | 0.0697 | 0.1290 | 0.0000 | 2.28 |
| 47 | 28.47 | 0.1124 | 0.2123 | 0.4029 | 0.0057 | 0.730 |
| 48 | 28.88 | 0.1319 | 0.2679 | 0.5751 | 0.2258 | 0.322 |
| 49 | 46.18 | 0.8047 | 0.8847 | 1.2061 | 0.1212 | 0.158 |
| 50 | 46.91 | 0.4691 | 0.5033 | 0.6665 | 0.2459 | 0.212 |
| 51 | 47.32 | 0.0600 | 0.0645 | 0.0857 | 0.2992 | 0.438 |
| 52 | 47.40 | 0.2959 | 0.3234 | 0.4342 | 0.1941 | 0.308 |
| 53 | 102.44 | 0.0087 | 0.0391 | 0.0859 | the rule fails | none |
| 54 | 102.44 | 0.0091 | 0.0407 | 0.0894 | the rule fails | none |
| 55 | 103.07 | 0.0054 | 0.0243 | 0.0536 | the rule fails | none |
| 56 | 103.09 | 0.0051 | 0.0232 | 0.0510 | the rule fails | none |
| 57 | 104.66 | 0.0311 | 0.0688 | 0.1268 | the rule fails | none |
| 58 | 104.73 | 0.0266 | 0.0585 | 0.1076 | the rule fails | none |
| 59 | 105.30 | 0.0115 | 0.0251 | 0.0462 | the rule fails | none |
| 60 | 105.33 | 0.0118 | 0.0258 | 0.0473 | the rule fails | none |

Over the whole mesh at 300 K, with the branches numbered by frequency and the means weighted by heat capacity:

| Branch | Mean THz | Heat capacity (kJ/(m³ K)) | Mean speed (km/s) | Mean width (THz) | Particle conductivity (mW/(m K)) |
| --- | --- | --- | --- | --- | --- |
| 1 | 1.29 | 53.8 | 1.556 | 0.0302 | 371.6 |
| 2 | 1.50 | 53.7 | 1.564 | 0.0364 | 376.8 |
| 3 | 1.81 | 53.6 | 1.631 | 0.0458 | 342.6 |
| 4 | 2.01 | 53.7 | 1.528 | 0.0641 | 146.4 |
| 5 | 2.26 | 53.5 | 1.369 | 0.0710 | 107.6 |
| 6 | 2.47 | 53.4 | 1.336 | 0.0863 | 107.5 |
| 7 | 2.80 | 53.3 | 1.257 | 0.0691 | 107.7 |
| 8 | 3.06 | 53.1 | 0.671 | 0.0778 | 26.5 |
| 9 | 3.20 | 53.0 | 0.673 | 0.0639 | 28.4 |
| 10 | 3.38 | 52.9 | 0.672 | 0.0713 | 30.0 |
| 11 | 3.52 | 52.7 | 0.661 | 0.0719 | 28.0 |
| 12 | 3.71 | 52.6 | 0.842 | 0.0709 | 38.6 |
| 13 | 3.93 | 52.4 | 0.446 | 0.0788 | 9.8 |
| 14 | 4.10 | 52.3 | 0.512 | 0.0731 | 12.7 |
| 15 | 4.30 | 52.1 | 0.462 | 0.0870 | 8.6 |
| 16 | 4.50 | 51.9 | 0.435 | 0.1080 | 5.8 |
| 17 | 4.66 | 51.7 | 0.438 | 0.1064 | 7.2 |
| 18 | 4.78 | 51.6 | 0.504 | 0.1045 | 9.7 |
| 19 | 4.98 | 51.4 | 0.520 | 0.1484 | 6.4 |
| 20 | 5.22 | 51.1 | 0.447 | 0.1941 | 3.8 |
| 21 | 5.39 | 50.9 | 0.572 | 0.1315 | 8.7 |
| 22 | 5.58 | 50.7 | 0.524 | 0.1464 | 6.4 |
| 23 | 5.77 | 50.5 | 0.380 | 0.1573 | 3.1 |
| 24 | 6.12 | 50.0 | 0.257 | 0.1200 | 1.8 |
| 25 | 6.57 | 49.4 | 0.378 | 0.1902 | 2.4 |
| 26 | 6.87 | 49.0 | 0.310 | 0.1622 | 2.2 |
| 27 | 7.21 | 48.5 | 0.459 | 0.2781 | 2.5 |
| 28 | 9.19 | 45.4 | 0.066 | 0.4937 | 0.0 |
| 29 | 14.68 | 34.9 | 0.075 | 0.0995 | 0.1 |
| 30 | 15.37 | 33.5 | 0.243 | 0.0835 | 1.7 |
| 31 | 15.64 | 32.9 | 0.289 | 0.0608 | 3.3 |
| 32 | 16.20 | 31.8 | 0.481 | 0.1315 | 3.7 |
| 33 | 16.45 | 31.3 | 0.255 | 0.0928 | 1.9 |
| 34 | 16.77 | 30.7 | 0.324 | 0.1007 | 2.2 |
| 35 | 16.95 | 30.3 | 0.155 | 0.1164 | 0.4 |
| 36 | 17.24 | 29.8 | 0.145 | 0.1285 | 0.3 |
| 37 | 17.46 | 29.3 | 0.199 | 0.0941 | 1.5 |
| 38 | 17.84 | 28.6 | 0.436 | 0.1607 | 2.1 |
| 39 | 18.08 | 28.2 | 0.250 | 0.1289 | 0.8 |
| 40 | 18.87 | 26.7 | 0.447 | 0.1965 | 1.8 |
| 41 | 23.61 | 18.5 | 0.843 | 0.3788 | 2.3 |
| 42 | 24.41 | 17.3 | 0.264 | 0.4094 | 0.2 |
| 43 | 25.35 | 16.0 | 0.898 | 0.2066 | 4.9 |
| 44 | 26.03 | 15.1 | 0.620 | 0.2063 | 2.9 |
| 45 | 26.36 | 14.6 | 0.826 | 0.2063 | 4.2 |
| 46 | 26.82 | 14.0 | 0.393 | 0.1421 | 1.2 |
| 47 | 28.61 | 11.9 | 0.354 | 0.3415 | 0.3 |
| 48 | 28.84 | 11.7 | 0.185 | 0.4736 | 0.1 |
| 49 | 46.45 | 1.8 | 0.380 | 0.3488 | 0.1 |
| 50 | 46.89 | 1.7 | 0.310 | 0.6280 | 0.0 |
| 51 | 47.11 | 1.6 | 0.397 | 0.6390 | 0.1 |
| 52 | 47.36 | 1.6 | 0.405 | 0.5382 | 0.0 |
| 53 | 102.48 | 0.0 | 0.061 | the rule fails | 0.0 |
| 54 | 102.51 | 0.0 | 0.089 | the rule fails | 0.0 |
| 55 | 103.05 | 0.0 | 0.030 | the rule fails | 0.0 |
| 56 | 103.09 | 0.0 | 0.023 | the rule fails | 0.0 |
| 57 | 104.68 | 0.0 | 0.025 | the rule fails | 0.0 |
| 58 | 104.72 | 0.0 | 0.037 | the rule fails | 0.0 |
| 59 | 105.35 | 0.0 | 0.064 | the rule fails | 0.0 |
| 60 | 105.37 | 0.0 | 0.057 | the rule fails | 0.0 |

The heat capacity comes to 1.94 MJ/(m³ K), and the last column to 1.84 W/(m K). The mean mode moves at 0.64 km/s and has a width of 0.13 THz, against a mean spacing between branches of 105.41/60 = 1.8 THz. Weighted by the particle conductivity, the median speed is 1.94 km/s, the median lifetime 4.6 ps and the median mean free path 9.1 nm.

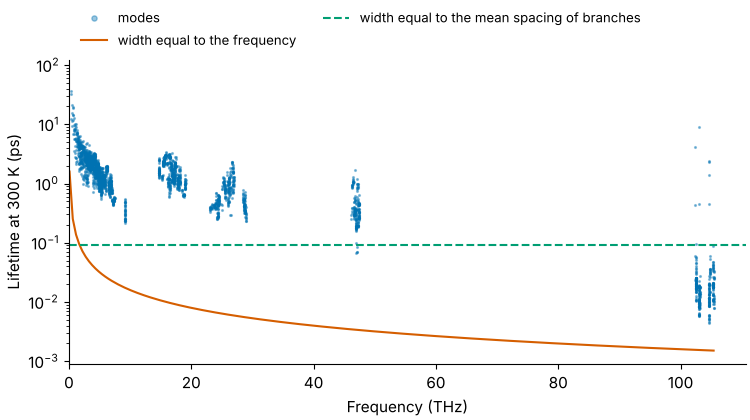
The lifetimes at 300 K of 2,500 modes of S4, picked at random from the mesh's distinct wave vectors. Modes below the dashed line overlap their neighbours, as do some above it where branches crowd. Below the solid line a mode would hardly oscillate, and none of those drawn lies there. The short lifetimes in flat branches from 102.4 THz up are probably artefacts of the rule for isotopes, which fails there.

#### The conductivity

Conductivities are in W/(m K). x, y and z are the Cartesian axes in which the conventional cell's unit vectors are a = (1.000, 0.000, 0.000), b = (0.198, 0.980, 0.000), c = (0.150, −0.009, 0.989).

| T (K) | xx | yy | zz | yz | xz | xy | Mean as particles | Mean between branches | Mean in total | Width ÷ frequency, capped at 100%, mean by heat capacity |
| --- | --- | --- | --- | --- | --- | --- | --- | --- | --- | --- |
| 50 | 17.890 | 11.309 | 11.778 | −7.289 | 0.082 | 0.584 | 13.495 | 0.164 | 13.659 | 0.3% |
| 100 | 7.739 | 5.076 | 5.442 | −3.305 | 0.016 | 0.185 | 5.816 | 0.270 | 6.086 | 0.8% |
| 150 | 5.155 | 3.385 | 3.656 | −2.142 | −0.012 | 0.091 | 3.728 | 0.337 | 4.065 | 1.1% |
| 200 | 4.000 | 2.608 | 2.839 | −1.594 | −0.027 | 0.051 | 2.763 | 0.386 | 3.149 | 1.4% |
| 300 | 2.922 | 1.875 | 2.085 | −1.065 | −0.040 | 0.014 | 1.839 | 0.455 | 2.294 | 2.0% |
| 400 | 2.408 | 1.526 | 1.733 | −0.806 | −0.048 | −0.004 | 1.386 | 0.503 | 1.889 | 2.5% |
| 500 | 2.107 | 1.325 | 1.529 | −0.653 | −0.054 | −0.014 | 1.115 | 0.539 | 1.653 | 3.0% |
| 600 | 1.910 | 1.194 | 1.395 | −0.550 | −0.060 | −0.020 | 0.933 | 0.567 | 1.500 | 3.6% |
| 750 | 1.717 | 1.068 | 1.264 | −0.447 | −0.066 | −0.027 | 0.750 | 0.599 | 1.350 | 4.3% |
| 900 | 1.591 | 0.987 | 1.179 | −0.378 | −0.071 | −0.031 | 0.628 | 0.624 | 1.252 | 5.1% |

At 300 K the principal values are 0.910, 2.91 and 3.06, and the terms between branches give 20% of the mean. From 300 to 600 K the mean goes as T to the power −0.61, where particles with a classical heat capacity would give −1. The value at 50 K hangs on few modes, and is the least sure.

With the heat capacity C, the mean conductivity gives the diffusivity κ/C, which sets how fast a change of temperature spreads, and the effusivity √(κC), which sets how much heat a surface takes up.

| T (K) | κ (W/(m K)) | C (MJ/(m³ K)) | Diffusivity (mm²/s) | Effusivity (W √s/(m² K)) |
| --- | --- | --- | --- | --- |
| 100 | 6.09 | 1.08 | 5.64 | 2560 |
| 300 | 2.29 | 1.94 | 1.18 | 2110 |
| 600 | 1.50 | 2.44 | 0.614 | 1910 |

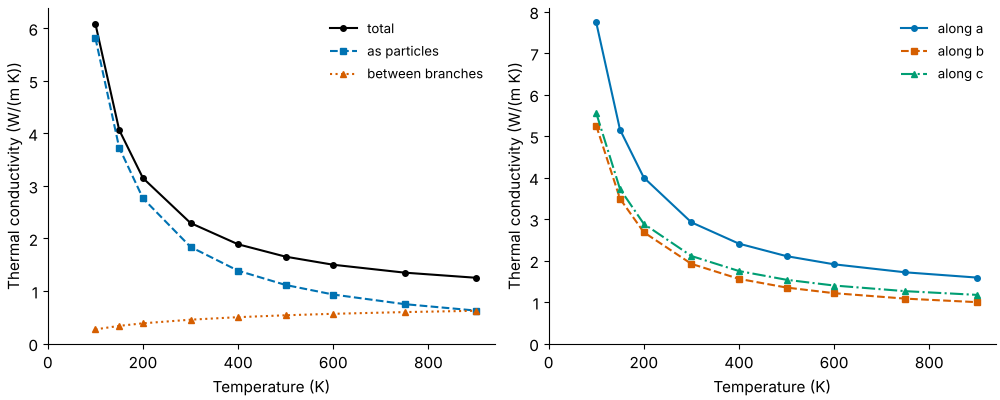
The lattice's thermal conductivity of S4, from the first run (on a mesh, with Lorentzian lines), as the mean over directions with its two parts (left), and in total along the conventional cell's axes (right).

#### Which phonons carry it

| Frequency (THz) | Particle conductivity at 300 K (mW/(m K)) |
| --- | --- |
| 0.00 to 5.27 | 1775.4 |
| 5.27 to 10.54 | 27.3 |
| 10.54 to 15.81 | 4.8 |
| 15.81 to 21.08 | 15.4 |
| 21.08 to 26.35 | 12.3 |
| 26.35 to 31.63 | 3.7 |
| 31.63 to 36.90 | 0.0 |
| 36.90 to 42.17 | 0.0 |
| 42.17 to 47.44 | 0.2 |
| 47.44 to 52.71 | 0.0 |
| 52.71 to 57.98 | 0.0 |
| 57.98 to 63.25 | 0.0 |
| 63.25 to 68.52 | 0.0 |
| 68.52 to 73.79 | 0.0 |
| 73.79 to 79.06 | 0.0 |
| 79.06 to 84.34 | 0.0 |
| 84.34 to 89.61 | 0.0 |
| 89.61 to 94.88 | 0.0 |
| 94.88 to 100.15 | 0.0 |
| 100.15 to 105.42 | 0.0 |

| Mean free path up to (nm) | Share of the particle conductivity |
| --- | --- |
| 0.48 | 1.0% |
| 0.96 | 3.8% |
| 1.9 | 8.9% |
| 3.9 | 19.6% |
| 7.7 | 43.2% |
| 15 | 65.7% |
| 31 | 81.9% |
| 62 | 95.4% |

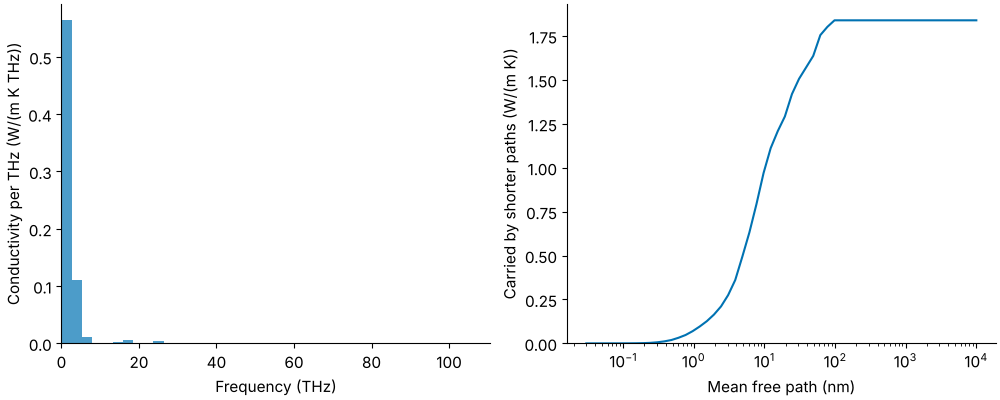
Which phonons of S4 carry the particle part of the conductivity at 300 K, by frequency (left) and accumulated over mean free path (right). Half of it comes from under 1.5 THz, and half from paths shorter than 9.1 nm.

Walls a distance L apart add a rate of about v/L to each mode. This is the mean conductivity with them, taking the terms between branches as unchanged, beside that of an isotopically pure crystal.

| T (K) | Large crystal | L = 10 nm | L = 30 nm | L = 100 nm | L = 1,000 nm | No isotopes |
| --- | --- | --- | --- | --- | --- | --- |
| 100 | 6.09 | 1.74 | 2.90 | 4.26 | 5.76 | 6.18 |
| 300 | 2.29 | 1.39 | 1.76 | 2.06 | 2.26 | 2.31 |
| 600 | 1.50 | 1.17 | 1.33 | 1.43 | 1.49 | 1.51 |

#### Convergence

At 300 K, as means over directions in W/(m K):

| Run | Wave vectors | Range of the constants (Å) | As particles | Between branches | Total |
| --- | --- | --- | --- | --- | --- |
| Main | 360 | 5.11 | 1.839 | 0.455 | 2.294 |
| Coarser mesh | 144 | 5.11 | 1.601 | 0.484 | 2.085 |
| Coarser mesh and shorter range | 144 | 4.19 | 1.686 | 0.484 | 2.170 |

The runs' differences give an error bar on the mean at 300 K. Where the finer mesh gives more, what a mesh misses is taken to go as its spacing.

| Source | Arithmetic | Change (W/(m K)) |
| --- | --- | --- |
| Mesh, carried on to an endless one | (2.294 − 2.085)/(∛(360/144) − 1) | 0.585 |
| Range of the constants | 2.170 − 2.085 | 0.085 |

The root of the sum of their squares is 0.591 W/(m K).

A finite mesh misses the longest sound waves, and relaxation times treat collisions that keep the crystal momentum as if they resisted the flow. Both tend to make the value too low, and leaving out four-phonon scattering and defects makes it too high.

### The polymorph's values

At 300 K the mean is 2.3 ± 0.6 W/(m K). That bar is the mean's alone, and covers the mesh and the range of the third-order constants, but those constants weren't tested against DFT for S4. It doesn't cover the harmonic supercell's size, four-phonon scattering, the shift of frequencies with temperature or defects, which may matter more.

At 300 K S4 conducts 2.92, 1.92 and 2.11 W/(m K) along its conventional axes a, b and c. Half of its particle part comes from mean free paths under 9.1 nm, and grains of 30 nm would bring the mean down to 1.76 W/(m K).

The formula for the coherence counts beating within one layer, chain or molecular unit as flow, even where no force joins that unit to the next. So it can overstate the conductivity across weak bonds, and with it the mean, which the bar doesn't cover. The potential has no spins, so magnetic order, its heat capacity and its coupling to the lattice are left out. In S4 44% of the rms force at 100 K isn't harmonic, so its values at that temperature and above are rough. No separate long-range electric term is added to the phonons, so the splitting of longitudinal from transverse optical modes is missing at Γ and rough near it. The values are for a perfect crystal, and assume that the phase survives at each temperature.



Further known sources of error: the mesh of k-points or wave vectors; the Lorentzian lines, which overstate the terms between branches.

## Inelastic neutron scattering of polymorph S4

The phonons here are calculated in the learned interatomic potential that was used for the structure search.

A neutron that creates a phonon loses that phonon's energy, so the scattering at each momentum transfer Q maps the spectrum. For one mode of angular frequency ω and eigenvector e, the strength is |Σ b·exp(−Q·U·Q/2)·(Q·e)/√m|²·(n + 1)·ħ/(2ω). Σ runs over the primitive cell's N atoms, b is the natural element's coherent scattering length in pymatgen's table, U the atom's mean square displacement, m its mass and n the mode's occupation. The dynamical matrix is taken at Q with the atoms' positions in its phases, so e already holds the phase factor through which the atoms interfere. S(Q, E) is the sum of the strengths in an energy bin, averaged over the directions of Q, and divided by N and by the bin's width. Modes under 0.1 THz are left out.

### Polymorph S4

The phonons are the learned potential's, from a supercell of 400 atoms. In each of 40 shells of Q, 0.25 1/Å thick, 100 vectors were drawn at random. The table gives S(Q, E) in thousandths of fm² per meV and atom, averaged over ranges of Q in 1/Å. Empty rows are skipped. Below the optical modes the scattering comes from few of the vectors, and is the least sure. Warming fills the low modes, but its thermal factor also weakens every one-phonon line, so the warm spectrum can lie under the cold one at high energies.

| Energy (meV) | 20 K, Q 0 to 2 | 20 K, Q 2 to 4 | 20 K, Q 4 to 6 | 20 K, Q 6 to 8 | 20 K, Q 8 to 10 | 300 K, Q 2 to 10 |
| --- | --- | --- | --- | --- | --- | --- |
| 0.0 to 2.6 | 3.2 | 34.8 | 75.0 | 194.1 | 266.2 | 708.2 |
| 2.6 to 5.2 | 9.6 | 84.0 | 167.5 | 259.1 | 338.2 | 618.7 |
| 5.2 to 7.8 | 7.0 | 75.8 | 191.6 | 265.8 | 377.9 | 458.5 |
| 7.8 to 10.4 | 4.9 | 59.1 | 152.0 | 238.9 | 321.1 | 303.3 |
| 10.4 to 13.0 | 4.8 | 49.8 | 120.5 | 173.4 | 255.1 | 189.9 |
| 13.0 to 15.5 | 3.4 | 40.2 | 105.9 | 169.8 | 243.9 | 161.4 |
| 15.5 to 18.1 | 4.3 | 51.4 | 138.1 | 192.3 | 269.9 | 151.2 |
| 18.1 to 20.7 | 5.2 | 54.5 | 154.6 | 186.8 | 291.2 | 138.1 |
| 20.7 to 23.3 | 4.2 | 38.1 | 120.6 | 146.9 | 225.6 | 103.6 |
| 23.3 to 25.9 | 2.9 | 27.7 | 76.6 | 124.2 | 170.5 | 74.0 |
| 25.9 to 28.5 | 1.7 | 25.0 | 67.5 | 89.8 | 123.1 | 51.3 |
| 28.5 to 31.1 | 1.0 | 32.6 | 102.7 | 102.2 | 134.8 | 53.2 |
| 36.3 to 38.9 | 1.1 | 7.9 | 21.8 | 40.8 | 55.7 | 20.9 |
| 59.6 to 62.2 | 0.8 | 12.5 | 37.4 | 41.7 | 68.5 | 21.5 |
| 62.2 to 64.8 | 1.2 | 19.7 | 54.4 | 70.4 | 92.0 | 28.9 |
| 64.8 to 67.4 | 0.7 | 12.6 | 32.7 | 38.6 | 57.9 | 17.8 |
| 67.4 to 69.9 | 3.1 | 33.1 | 78.4 | 92.1 | 131.7 | 43.2 |
| 69.9 to 72.5 | 2.3 | 27.7 | 72.2 | 94.7 | 131.0 | 39.4 |
| 72.5 to 75.1 | 3.0 | 29.0 | 64.4 | 72.7 | 98.9 | 31.3 |
| 75.1 to 77.7 | 0.9 | 6.6 | 10.0 | 12.5 | 14.0 | 4.2 |
| 77.7 to 80.3 | 2.0 | 10.9 | 19.7 | 21.2 | 27.4 | 7.5 |
| 93.3 to 95.9 | 0.1 | 2.9 | 3.9 | 5.4 | 7.1 | 1.9 |
| 95.9 to 98.4 | 0.2 | 4.9 | 8.7 | 10.6 | 10.1 | 3.6 |
| 98.4 to 101.0 | 0.9 | 14.4 | 26.9 | 29.1 | 24.5 | 10.6 |
| 101.0 to 103.6 | 0.6 | 7.4 | 14.2 | 14.0 | 14.6 | 5.6 |
| 103.6 to 106.2 | 1.4 | 13.1 | 20.0 | 24.7 | 27.0 | 10.5 |
| 106.2 to 108.8 | 2.3 | 18.0 | 32.4 | 38.2 | 35.9 | 15.0 |
| 108.8 to 111.4 | 3.6 | 23.8 | 34.7 | 43.9 | 52.4 | 18.4 |
| 111.4 to 114.0 | 0.0 | 0.1 | 0.5 | 0.6 | 0.8 | 0.3 |
| 116.6 to 119.2 | 6.1 | 12.5 | 22.6 | 30.1 | 34.7 | 11.8 |
| 119.2 to 121.8 | 3.8 | 10.9 | 17.0 | 20.2 | 22.6 | 8.8 |
| 189.1 to 191.7 | 0.5 | 3.5 | 3.6 | 4.2 | 3.5 | 1.2 |
| 191.7 to 194.3 | 3.1 | 13.1 | 17.4 | 24.4 | 19.3 | 6.9 |
| 194.3 to 196.9 | 4.4 | 15.6 | 20.7 | 30.4 | 20.8 | 8.2 |
| 422.3 to 424.9 | 1.6 | 7.1 | 10.9 | 21.8 | 16.4 | 4.8 |
| 424.9 to 427.5 | 1.5 | 7.0 | 11.4 | 23.7 | 17.8 | 6.9 |
| 432.7 to 435.2 | 0.9 | 3.6 | 12.9 | 20.1 | 17.2 | 4.2 |
| 435.2 to 437.8 | 0.9 | 3.5 | 13.1 | 21.6 | 19.2 | 6.4 |

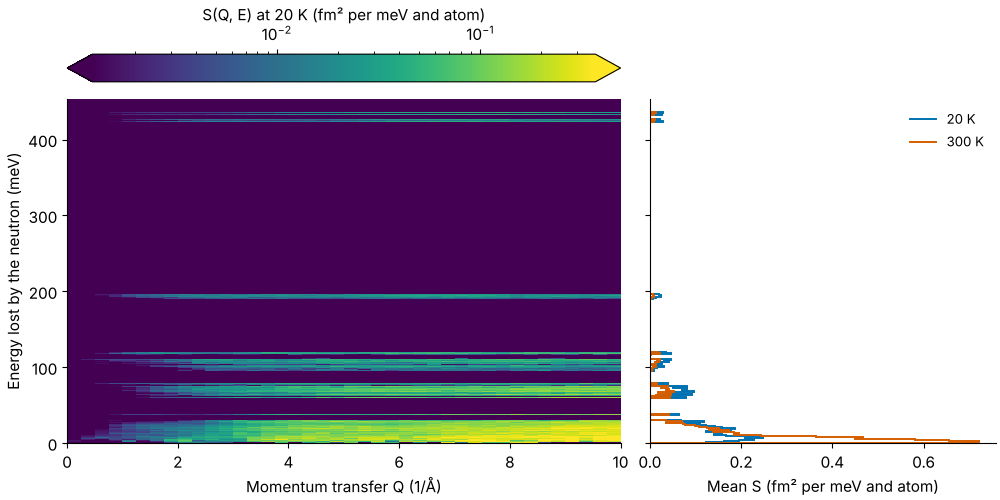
The coherent one-phonon scattering by a powder of S4 at 20 K (left, on a logarithmic scale), and its mean over Q from 2 to 10 1/Å at two temperatures (right). The speckle comes from sampling 100 vectors in each shell of Q.

These are the peaks of the mean spectrum at 20 K. A peak is a bin, 1.30 meV wide, that stands over three combined standard errors above the dip between it and any higher one. The search starts after the first bin that lies wholly above 0.1 THz, and at most the ten highest are listed.

| Energy (meV) | THz | S (fm² per meV and atom) | Standard error of S over ten batches of directions |
| --- | --- | --- | --- |
| 7.1 | 1.72 | 0.2480 | ±0.0109 |
| 16.2 | 3.92 | 0.1778 | ±0.0035 |
| 18.8 | 4.54 | 0.1862 | ±0.0035 |
| 29.1 | 7.05 | 0.1176 | ±0.0041 |
| 38.2 | 9.24 | 0.0631 | ±0.0018 |
| 60.2 | 14.56 | 0.0801 | ±0.0020 |
| 64.1 | 15.50 | 0.0916 | ±0.0035 |
| 68.0 | 16.44 | 0.0967 | ±0.0017 |
| 70.6 | 17.07 | 0.0819 | ±0.0032 |
| 74.5 | 18.01 | 0.0819 | ±0.0030 |

### Limits

As a test, six supercells were drawn from the harmonic phonons' own distribution of displacements, with zero-point motion. This is the rms force that the harmonic constants miss in them, as a share of the whole, at the first of 100, 300 and 600 K where it passes 40%. A large share need not shift an element's mean frequency much.

| T (K) | All atoms of S4 | H | N | Ni | Br |
| --- | --- | --- | --- | --- | --- |
| 100 | 44% | 45% | 44% | 20% | 20% |

The bars cover the sampling alone. Incoherent scattering, absorption, scattering by several phonons and the modes' widths are left out, as is which Q and E an instrument can reach. In S4 44% of the rms force at 100 K isn't harmonic, so its values at that temperature and above are rough. No separate long-range electric term is added to the phonons, so the splitting of longitudinal from transverse optical modes is missing at Γ and rough near it. The potential has no spins, and magnetic scattering is left out. Ordinary hydrogen scatters mostly incoherently, so a measured spectrum would follow its own motion instead.

## Powder patterns and thermal motion of polymorph S4

DFT here is VASP in r²SCAN+rVV10.

The phonons here are calculated in the learned interatomic potential that was used for the structure search.

A powder pattern is how a laboratory would recognise the phase. The lines' places follow from the cell by Bragg's law, λ = 2d sin θ, and their strengths from the structure factor F = Σ f·exp(−2π² g·U·g)·exp(2πi g·r), summed over the atoms. Here g is the reciprocal vector of length 1/d, r an atom's place, U its tensor of mean square displacements, and f its scattering strength. For X-rays f starts at the atomic number and falls with sin θ/λ, and for neutrons it's a fixed length, which doesn't grow with the atomic number. Both come from standard tables for neutral, natural atoms. The wavelength is set to λ = 1.5406 Å (copper Kα₁) throughout.

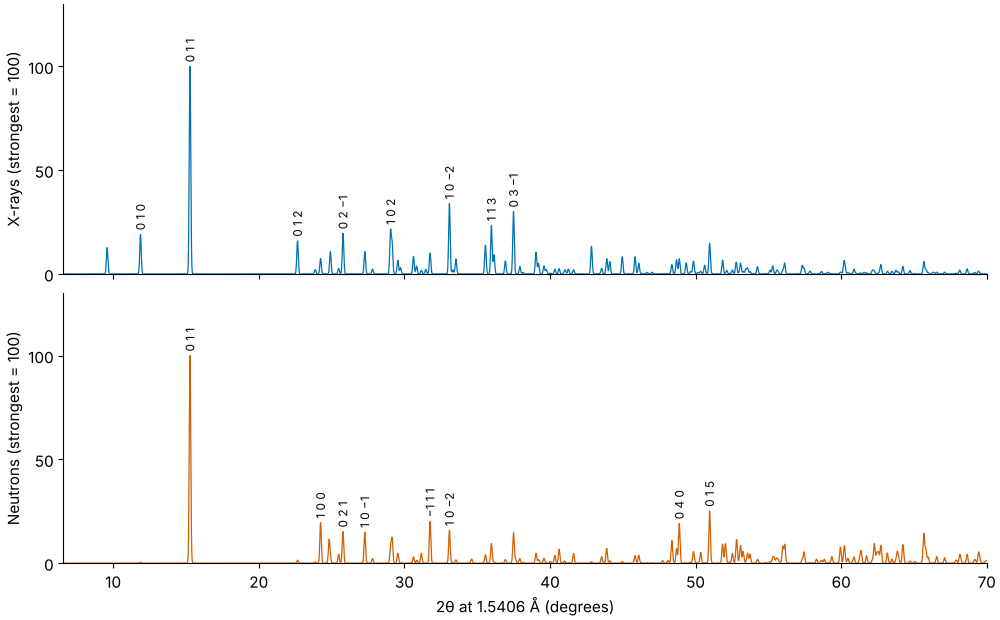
The calculated powder pattern of S4, for X-rays (top) and neutrons (bottom). Lines are given a full width of 0.12°, and some strong peaks are labelled, in the conventional cell of S4, by the reflection that adds the most at their top.

### Polymorph S4

DFT's static cell, in P-1, has a = 3.743, b = 7.550 and c = 9.205 Å, with α = 89.1°, β = 82.9° and γ = 78.9°. The thermal strain comes from the learned potential's phonons in twelve strained cells. To first order it is the elastic compliance times Σ E·γ/V, where E is a mode's energy with its zero-point part, γ its Grüneisen tensor and V the volume. At 300 K that gives 0.86%, 0.66% and 1.08% along a, b and c. The cell then has a = 3.775, b = 7.600 and c = 9.303 Å, with α = 88.5°, β = 82.4° and γ = 78.5°, which is 2.4% larger in volume. The fractional coordinates are left as DFT's.

#### Thermal motion

An atom of mass m has U = Σ E·e·e*/(m·ω²), averaged over the mesh's wave vectors and summed over the branches, where E is a mode's energy with its zero-point part and e the atom's part of its eigenvector. These come from the learned potential's harmonic phonons, on a mesh of 16×8×6. A finite mesh misses a little of the longest waves' motion. At 300 K the distinct sites have the following, in Å², with B = 8π²U for the mean.

| Element and Wyckoff letter | x | y | z | Least U | Middle | Greatest | Mean U | B |
| --- | --- | --- | --- | --- | --- | --- | --- | --- |
| H i | 0.7879 | 0.9812 | 0.8202 | 0.0208 | 0.0349 | 0.0760 | 0.0439 | 3.47 |
| H i | 0.5513 | 0.7788 | 0.3689 | 0.0248 | 0.0388 | 0.1168 | 0.0601 | 4.75 |
| H i | 0.6301 | 0.0221 | 0.1122 | 0.0233 | 0.0373 | 0.0698 | 0.0435 | 3.43 |
| H i | 0.8693 | 0.1146 | 0.5883 | 0.0259 | 0.0385 | 0.1194 | 0.0613 | 4.84 |
| N i | 0.6041 | 0.1140 | 0.5718 | 0.0123 | 0.0172 | 0.0503 | 0.0266 | 2.10 |
| N i | 0.4139 | 0.0922 | 0.1799 | 0.0122 | 0.0166 | 0.0241 | 0.0177 | 1.39 |
| Ni i | 0.5260 | 0.1067 | 0.3726 | 0.0100 | 0.0164 | 0.0216 | 0.0160 | 1.26 |
| Ni i | 0.2753 | 0.3458 | 0.1242 | 0.0112 | 0.0152 | 0.0180 | 0.0148 | 1.17 |
| Br i | 0.8563 | 0.3147 | 0.9288 | 0.0131 | 0.0152 | 0.0168 | 0.0150 | 1.19 |
| Br i | 0.7029 | 0.3920 | 0.3179 | 0.0129 | 0.0163 | 0.0193 | 0.0162 | 1.28 |

| T (K) | Mean U of H | Mean U of N | Mean U of Ni | Mean U of Br |
| --- | --- | --- | --- | --- |
| 0 | 0.0220 | 0.0045 | 0.0023 | 0.0022 |
| 100 | 0.0286 | 0.0089 | 0.0057 | 0.0056 |
| 200 | 0.0398 | 0.0154 | 0.0104 | 0.0105 |
| 300 | 0.0522 | 0.0221 | 0.0154 | 0.0156 |
| 400 | 0.0653 | 0.0290 | 0.0204 | 0.0207 |
| 600 | 0.0926 | 0.0430 | 0.0304 | 0.0310 |
| 900 | 0.1347 | 0.0641 | 0.0455 | 0.0464 |

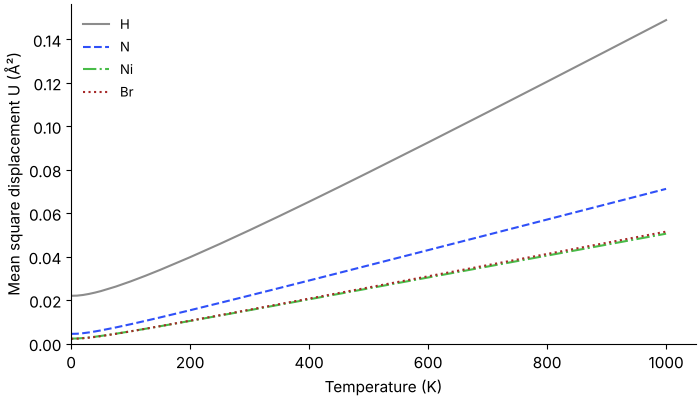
The harmonic mean square displacement along one direction in S4, averaged over directions and over each element's atoms. What remains at 0 K is zero-point motion.

#### The strongest X-ray line, worked through

For 0 1 1, d = 5.7955 Å, so 2θ = 15.28° and sin θ/λ = 0.0863 per Å. Each element's sum is over its atoms in the calculated cell of 20, and holds their phases and thermal factors.

| Element | f (electrons) | Sum, real part | Imaginary part |
| --- | --- | --- | --- |
| H | 0.89 | 2.548 | 0.000 |
| N | 6.38 | −1.046 | 0.000 |
| Ni | 26.30 | −3.908 | 0.000 |
| Br | 33.04 | −0.413 | 0.000 |

Adding f times each sum gives |F| = 120.8 electrons. The line's strength is |F|² times the number of equivalent reflections, 2, times the Lorentz and polarisation factor (1 + cos²2θ)/(sin²θ·cos θ) = 110.3. Neutrons have the same form without the factor 1 + cos²2θ.

#### Lines

From 2θ = 3.1° to 70°, 139 distinct reflections reach 1% of the strongest for X-rays or for neutrons. Reflections that overlap are listed apart.

| h k l | d (Å) | 2θ (°) | Equivalents | X-ray F (electrons) | X-ray strength (strongest = 100) | Neutron F (fm) | Neutron strength (strongest = 100) |
| --- | --- | --- | --- | --- | --- | --- | --- |
| 0 0 1 | 9.2218 | 9.58 | 2 | 27.0 | 12.8 | 0.6 | 0.0 |
| 0 1 0 | 7.4475 | 11.87 | 2 | 41.0 | 19.2 | 3.2 | 0.4 |
| 0 1 1 | 5.7955 | 15.28 | 2 | 120.8 | 100.0 | 62.4 | 100.0 |
| 0 1 2 | 3.9213 | 22.66 | 2 | 63.4 | 12.2 | 10.1 | 1.2 |
| 0 1 −2 | 3.9194 | 22.67 | 2 | 35.9 | 3.9 | 4.5 | 0.2 |
| 0 2 0 | 3.7237 | 23.88 | 2 | 27.5 | 2.1 | 6.9 | 0.5 |
| 1 0 0 | 3.6682 | 24.24 | 2 | 53.2 | 7.5 | 43.3 | 19.6 |
| 1 1 0 | 3.5830 | 24.83 | 2 | 1.1 | 0.0 | 33.3 | 11.0 |
| 1 0 1 | 3.5709 | 24.92 | 2 | 65.9 | 10.8 | 15.5 | 2.4 |
| 1 1 1 | 3.4925 | 25.48 | 2 | 33.7 | 2.7 | 21.2 | 4.3 |
| 0 2 1 | 3.4535 | 25.78 | 2 | 30.3 | 2.1 | 31.7 | 9.3 |
| 0 2 −1 | 3.4522 | 25.79 | 2 | 87.1 | 17.6 | 25.5 | 6.0 |
| 1 0 −1 | 3.2663 | 27.28 | 2 | 72.6 | 10.9 | 42.5 | 15.1 |
| 1 1 −1 | 3.2055 | 27.81 | 2 | 35.0 | 2.4 | 16.8 | 2.3 |
| 0 0 3 | 3.0739 | 29.02 | 2 | 57.0 | 5.9 | 0.8 | 0.0 |
| 1 0 2 | 3.0708 | 29.06 | 2 | 92.2 | 15.3 | 32.9 | 8.0 |
| 1 −1 0 | 3.0599 | 29.16 | 2 | 88.5 | 14.0 | 39.4 | 11.4 |
| 1 1 2 | 3.0207 | 29.55 | 2 | 61.8 | 6.6 | 25.9 | 4.8 |
| 1 −1 1 | 3.0025 | 29.73 | 2 | 42.2 | 3.0 | 5.5 | 0.2 |
| 1 2 0 | 2.9170 | 30.62 | 2 | 72.9 | 8.6 | 21.5 | 3.1 |
| 0 2 2 | 2.8977 | 30.83 | 2 | 38.4 | 2.3 | 3.5 | 0.1 |
| 0 2 −2 | 2.8962 | 30.85 | 2 | 30.9 | 1.5 | 14.1 | 1.3 |
| 1 2 1 | 2.8677 | 31.16 | 2 | 33.5 | 1.7 | 27.3 | 4.8 |
| 0 1 −3 | 2.8409 | 31.47 | 2 | 37.3 | 2.1 | 0.4 | 0.0 |
| −1 1 1 | 2.8150 | 31.76 | 2 | 82.5 | 10.1 | 56.9 | 20.3 |
| 1 0 −2 | 2.7051 | 33.09 | 2 | 154.9 | 32.7 | 50.0 | 14.5 |
| 1 2 −1 | 2.7020 | 33.13 | 2 | 39.3 | 2.1 | 18.1 | 1.9 |
| 1 −1 2 | 2.6864 | 33.33 | 2 | 38.2 | 2.0 | 4.7 | 0.1 |
| 1 1 −2 | 2.6701 | 33.54 | 2 | 74.0 | 7.2 | 16.9 | 1.6 |
| 1 2 2 | 2.5889 | 34.62 | 2 | 6.9 | 0.1 | 19.4 | 2.0 |
| 1 0 3 | 2.5222 | 35.56 | 2 | 109.5 | 13.9 | 28.2 | 4.0 |
| 1 1 3 | 2.4944 | 35.98 | 2 | 144.0 | 23.5 | 43.8 | 9.5 |
| 0 3 0 | 2.4825 | 36.15 | 2 | 91.3 | 9.3 | 10.8 | 0.6 |
| −1 1 2 | 2.4317 | 36.94 | 2 | 77.1 | 6.4 | 19.4 | 1.8 |
| 0 3 −1 | 2.3968 | 37.49 | 2 | 170.9 | 30.2 | 55.9 | 14.4 |
| 1 −2 0 | 2.3881 | 37.64 | 2 | 3.7 | 0.0 | 20.2 | 1.9 |
| 0 2 3 | 2.3712 | 37.91 | 2 | 25.8 | 0.7 | 17.9 | 1.4 |
| 0 2 −3 | 2.3699 | 37.93 | 2 | 54.3 | 3.0 | 13.6 | 0.8 |
| 0 0 4 | 2.3055 | 39.04 | 2 | 105.4 | 10.5 | 33.3 | 4.7 |
| 1 −1 3 | 2.2958 | 39.21 | 2 | 73.8 | 5.1 | 19.7 | 1.6 |
| 1 3 0 | 2.2750 | 39.58 | 2 | 65.3 | 3.9 | 23.7 | 2.3 |
| −1 2 1 | 2.2662 | 39.74 | 2 | 47.6 | 2.1 | 7.4 | 0.2 |
| 1 2 3 | 2.2343 | 40.33 | 2 | 50.6 | 2.3 | 30.4 | 3.7 |
| 1 0 −3 | 2.2189 | 40.63 | 2 | 54.4 | 2.6 | 41.2 | 6.8 |
| 1 −2 2 | 2.1972 | 41.05 | 2 | 39.8 | 1.3 | 2.4 | 0.0 |
| 0 3 2 | 2.1863 | 41.26 | 2 | 48.7 | 2.0 | 0.2 | 0.0 |
| 1 3 −1 | 2.1684 | 41.62 | 2 | 50.4 | 2.1 | 35.0 | 4.7 |
| 1 3 2 | 2.1088 | 42.85 | 2 | 131.9 | 13.4 | 13.8 | 0.7 |
| 1 0 4 | 2.0768 | 43.54 | 2 | 60.6 | 2.7 | 30.0 | 3.2 |
| 1 1 4 | 2.0612 | 43.89 | 2 | 69.7 | 3.5 | 39.2 | 5.3 |
| −1 1 3 | 2.0605 | 43.91 | 2 | 73.6 | 4.0 | 23.1 | 1.9 |
| −1 2 2 | 2.0514 | 44.11 | 2 | 91.3 | 6.0 | 18.0 | 1.1 |
| 1 2 −3 | 2.0145 | 44.96 | 2 | 110.0 | 8.4 | 15.7 | 0.8 |
| 1 3 −2 | 1.9778 | 45.84 | 2 | 112.4 | 8.4 | 33.5 | 3.6 |
| 1 −2 3 | 1.9676 | 46.10 | 2 | 89.1 | 5.2 | 34.6 | 3.8 |
| 1 3 3 | 1.9036 | 47.74 | 2 | 3.9 | 0.0 | 19.8 | 1.2 |
| 1 −3 0 | 1.8900 | 48.10 | 2 | 10.6 | 0.1 | 20.9 | 1.3 |
| 2 1 1 | 1.8803 | 48.37 | 2 | 87.6 | 4.5 | 60.9 | 10.9 |
| 2 1 0 | 1.8686 | 48.69 | 2 | 109.5 | 6.9 | 49.1 | 7.0 |
| 0 4 0 | 1.8619 | 48.88 | 2 | 113.8 | 7.4 | 81.6 | 19.3 |
| 2 0 1 | 1.8451 | 49.35 | 2 | 77.8 | 3.4 | 1.1 | 0.0 |
| 0 0 5 | 1.8444 | 49.37 | 2 | 59.0 | 1.9 | 2.3 | 0.0 |
| 2 0 0 | 1.8341 | 49.67 | 2 | 44.5 | 1.1 | 0.2 | 0.0 |
| −1 3 1 | 1.8278 | 49.85 | 2 | 105.5 | 6.1 | 44.1 | 5.4 |
| 1 4 0 | 1.8108 | 50.35 | 2 | 49.5 | 1.3 | 43.2 | 5.1 |
| 2 2 1 | 1.8019 | 50.62 | 2 | 89.7 | 4.2 | 7.0 | 0.1 |
| 1 −3 2 | 1.7909 | 50.95 | 2 | 15.6 | 0.1 | 22.9 | 1.4 |
| 0 1 5 | 1.7905 | 50.96 | 2 | 168.1 | 14.7 | 94.1 | 23.8 |
| 1 3 −3 | 1.7619 | 51.85 | 2 | 116.1 | 6.7 | 59.3 | 9.2 |
| 2 0 −1 | 1.7559 | 52.04 | 2 | 5.3 | 0.0 | 35.7 | 3.3 |
| 1 4 −1 | 1.7556 | 52.05 | 2 | 16.7 | 0.1 | 48.1 | 6.0 |
| −1 1 4 | 1.7528 | 52.14 | 2 | 58.3 | 1.7 | 14.4 | 0.5 |
| 1 0 5 | 1.7407 | 52.53 | 2 | 62.4 | 1.9 | 42.6 | 4.7 |
| 1 −2 4 | 1.7329 | 52.78 | 2 | 103.4 | 5.1 | 35.9 | 3.3 |
| 1 1 5 | 1.7315 | 52.83 | 2 | 42.0 | 0.8 | 59.6 | 9.0 |
| 1 4 2 | 1.7237 | 53.09 | 2 | 102.1 | 4.9 | 56.3 | 8.0 |
| 2 2 −1 | 1.7184 | 53.27 | 2 | 50.2 | 1.2 | 48.0 | 5.8 |
| 2 −1 1 | 1.7133 | 53.44 | 2 | 69.3 | 2.2 | 12.9 | 0.4 |
| −1 3 2 | 1.7095 | 53.57 | 2 | 79.3 | 2.9 | 44.4 | 4.9 |
| 2 −1 0 | 1.7045 | 53.74 | 2 | 50.6 | 1.2 | 42.0 | 4.3 |
| 0 3 4 | 1.6898 | 54.24 | 2 | 82.3 | 3.1 | 19.1 | 0.9 |
| 1 3 4 | 1.6889 | 54.27 | 2 | 27.2 | 0.3 | 20.9 | 1.1 |
| 2 −1 2 | 1.6651 | 55.11 | 2 | 65.4 | 1.9 | 17.4 | 0.7 |
| 1 −3 3 | 1.6599 | 55.30 | 2 | 94.6 | 3.9 | 30.1 | 2.1 |
| 2 1 −2 | 1.6573 | 55.39 | 2 | 7.0 | 0.0 | 32.2 | 2.4 |
| 0 2 5 | 1.6531 | 55.55 | 2 | 10.1 | 0.0 | 29.7 | 2.1 |
| 0 2 −5 | 1.6524 | 55.57 | 2 | 62.3 | 1.7 | 11.5 | 0.3 |
| 1 4 −2 | 1.6497 | 55.67 | 2 | 49.7 | 1.1 | 28.8 | 1.9 |
| −2 1 1 | 1.6412 | 55.98 | 2 | 63.2 | 1.7 | 55.0 | 7.0 |
| 2 2 3 | 1.6409 | 56.00 | 2 | 4.2 | 0.0 | 20.8 | 1.0 |
| 2 3 0 | 1.6378 | 56.11 | 2 | 112.5 | 5.3 | 40.9 | 3.9 |
| 1 2 5 | 1.6372 | 56.13 | 2 | 5.5 | 0.0 | 48.0 | 5.3 |
| 1 4 3 | 1.6061 | 57.32 | 2 | 101.5 | 4.1 | 29.1 | 1.9 |
| 2 2 −2 | 1.6028 | 57.45 | 2 | 83.1 | 2.7 | 48.7 | 5.3 |
| 2 3 −1 | 1.5813 | 58.30 | 2 | 0.2 | 0.0 | 29.7 | 1.9 |
| 2 −1 3 | 1.5730 | 58.64 | 2 | 56.7 | 1.2 | 25.9 | 1.4 |
| 1 0 −5 | 1.5683 | 58.83 | 2 | 1.5 | 0.0 | 29.8 | 1.9 |
| 2 1 4 | 1.5556 | 59.36 | 2 | 16.1 | 0.1 | 38.6 | 3.2 |
| 1 −4 0 | 1.5419 | 59.94 | 2 | 49.9 | 0.9 | 61.1 | 7.8 |
| 2 −2 1 | 1.5363 | 60.19 | 2 | 114.0 | 4.6 | 40.6 | 3.4 |
| 2 0 4 | 1.5354 | 60.23 | 2 | 62.9 | 1.4 | 49.5 | 5.1 |
| 1 −4 1 | 1.5343 | 60.27 | 2 | 77.8 | 2.2 | 22.9 | 1.1 |
| 2 −2 0 | 1.5300 | 60.46 | 2 | 42.6 | 0.6 | 34.0 | 2.4 |
| 2 3 3 | 1.5204 | 60.88 | 2 | 80.4 | 2.2 | 38.0 | 2.9 |
| 1 −3 4 | 1.5116 | 61.27 | 2 | 30.6 | 0.3 | 28.3 | 1.6 |
| 2 1 −3 | 1.5107 | 61.31 | 2 | 17.1 | 0.1 | 27.6 | 1.5 |
| −1 1 5 | 1.5093 | 61.37 | 2 | 21.1 | 0.2 | 49.0 | 4.8 |
| 2 −2 2 | 1.5013 | 61.74 | 2 | 41.0 | 0.6 | 42.1 | 3.5 |
| 1 3 5 | 1.4929 | 62.13 | 2 | 58.0 | 1.1 | 23.6 | 1.1 |
| 1 2 −5 | 1.4908 | 62.22 | 2 | 61.7 | 1.3 | 25.9 | 1.3 |
| 2 3 −2 | 1.4898 | 62.27 | 2 | 9.0 | 0.0 | 30.7 | 1.8 |
| 0 5 0 | 1.4895 | 62.28 | 2 | 40.7 | 0.5 | 59.4 | 6.9 |
| 1 5 0 | 1.4861 | 62.44 | 2 | 7.8 | 0.0 | 49.3 | 4.8 |
| −2 2 1 | 1.4837 | 62.55 | 2 | 28.7 | 0.3 | 50.2 | 4.9 |
| 0 3 −5 | 1.4801 | 62.72 | 2 | 114.1 | 4.2 | 64.9 | 8.2 |
| 1 4 4 | 1.4708 | 63.16 | 2 | 37.0 | 0.4 | 47.0 | 4.2 |
| 2 4 1 | 1.4641 | 63.49 | 2 | 64.5 | 1.3 | 32.4 | 2.0 |
| 2 4 0 | 1.4585 | 63.76 | 2 | 74.5 | 1.7 | 25.4 | 1.2 |
| 2 −1 4 | 1.4568 | 63.84 | 2 | 22.5 | 0.2 | 48.7 | 4.5 |
| 1 5 −1 | 1.4551 | 63.93 | 2 | 56.5 | 1.0 | 40.0 | 3.0 |
| 0 4 4 | 1.4489 | 64.23 | 2 | 108.8 | 3.7 | 66.6 | 8.3 |
| −1 4 2 | 1.4391 | 64.72 | 2 | 74.0 | 1.7 | 23.5 | 1.0 |
| 0 2 6 | 1.4210 | 65.65 | 2 | 58.9 | 1.0 | 45.8 | 3.8 |
| 0 2 −6 | 1.4204 | 65.68 | 2 | 127.0 | 4.7 | 75.4 | 10.4 |
| 2 4 −1 | 1.4181 | 65.80 | 2 | 57.4 | 1.0 | 57.8 | 6.1 |
| 0 5 −2 | 1.4172 | 65.85 | 2 | 48.5 | 0.7 | 25.7 | 1.2 |
| 2 3 4 | 1.4148 | 65.97 | 2 | 44.5 | 0.6 | 40.0 | 2.9 |
| −1 2 5 | 1.4038 | 66.56 | 2 | 54.7 | 0.9 | 42.4 | 3.2 |
| 2 0 5 | 1.3938 | 67.10 | 2 | 55.1 | 0.9 | 38.2 | 2.6 |
| 1 3 −5 | 1.3792 | 67.90 | 2 | 35.5 | 0.3 | 29.3 | 1.5 |
| 2 2 5 | 1.3751 | 68.14 | 2 | 84.4 | 1.9 | 45.7 | 3.6 |
| 2 4 3 | 1.3738 | 68.21 | 2 | 0.8 | 0.0 | 29.8 | 1.5 |
| 2 1 −4 | 1.3661 | 68.65 | 2 | 82.0 | 1.8 | 17.0 | 0.5 |
| 1 −3 5 | 1.3660 | 68.65 | 2 | 45.4 | 0.6 | 44.7 | 3.4 |
| 2 −3 1 | 1.3574 | 69.15 | 2 | 46.5 | 0.6 | 24.6 | 1.0 |
| 1 0 −6 | 1.3564 | 69.21 | 2 | 31.5 | 0.3 | 25.5 | 1.1 |
| 2 0 −4 | 1.3525 | 69.43 | 2 | 67.6 | 1.2 | 45.0 | 3.4 |
| 1 1 −6 | 1.3518 | 69.48 | 2 | 22.3 | 0.1 | 30.6 | 1.6 |
| 2 −2 4 | 1.3432 | 69.99 | 2 | 5.3 | 0.0 | 25.8 | 1.1 |

### Limits

As a test, six supercells were drawn from the harmonic phonons' own distribution of displacements, with zero-point motion. This is the rms force that the harmonic constants miss in them, as a share of the whole, at the first of 100, 300 and 600 K where it passes 40%. A large share need not shift an element's mean frequency much.

| T (K) | All atoms of S4 | H | N | Ni | Br |
| --- | --- | --- | --- | --- | --- |
| 100 | 44% | 45% | 44% | 20% | 20% |

Texture, absorption, anomalous scattering and diffuse scattering are left out. The neutron pattern is the nuclei's alone, with no magnetic lines. In S4 44% of the rms force at 100 K isn't harmonic, so its values at that temperature and above are rough. No separate long-range electric term is added to the phonons, so the splitting of longitudinal from transverse optical modes is missing at Γ and rough near it. Ordinary hydrogen gives neutrons a large incoherent background, and the deuteride's strengths would differ.

## Local structure and the atoms' vibrations of polymorph S4

The phonons here are calculated in the learned interatomic potential that was used for the structure search.

Total scattering and X-ray absorption fine structure see distances between atoms, blurred by vibration. Neighbours tend to move together, so the blur is less than their separate motions would give. For two atoms joined by the unit vector d, the mean square relative displacement is σ² = d·U₁·d + d·U₂·d − 2⟨(d·u₁)(d·u₂)⟩, where U is an atom's own mean square displacement and the last term is summed over all the phonons with their phases.

### Polymorph S4

The phonons are the learned potential's, from a supercell of 400 atoms and a mesh of 16×8×6 wave vectors. Distances are those of its static structure, with no thermal expansion.

#### Near contacts

Each row is a set of contacts that symmetry makes equal, in the first shell of its two elements. Two elements are listed if their shortest distance is within 1.25 times the larger of their nearest-neighbour distances. A shell ends at the widest gap in their distances that begins within 1.35 times the shortest. σ² is in Å². The last column is the share of the two atoms' separate motion at 300 K that their moving together removes.

| Pair | Length (Å) | In the primitive cell | σ² at 20 K | σ² at 100 K | σ² at 200 K | σ² at 300 K | σ² at 450 K | σ² at 600 K | Correlation |
| --- | --- | --- | --- | --- | --- | --- | --- | --- | --- |
| H–N | 1.017 | 2 | 0.0052 | 0.0052 | 0.0052 | 0.0052 | 0.0052 | 0.0052 | 88% |
| H–N | 1.018 | 2 | 0.0052 | 0.0052 | 0.0052 | 0.0052 | 0.0052 | 0.0052 | 89% |
| H–N | 1.019 | 2 | 0.0052 | 0.0052 | 0.0052 | 0.0052 | 0.0052 | 0.0052 | 93% |
| H–N | 1.019 | 2 | 0.0052 | 0.0052 | 0.0052 | 0.0052 | 0.0052 | 0.0052 | 94% |
| H–Br | 2.826 | 2 | 0.0189 | 0.0224 | 0.0296 | 0.0380 | 0.0515 | 0.0657 | 23% |
| H–Br | 2.857 | 2 | 0.0150 | 0.0184 | 0.0244 | 0.0310 | 0.0417 | 0.0528 | 25% |
| H–Br | 2.865 | 2 | 0.0154 | 0.0189 | 0.0251 | 0.0320 | 0.0432 | 0.0548 | 23% |
| H–Br | 2.946 | 2 | 0.0285 | 0.0311 | 0.0389 | 0.0486 | 0.0649 | 0.0822 | 27% |
| Ni–N | 1.880 | 2 | 0.0024 | 0.0024 | 0.0025 | 0.0028 | 0.0034 | 0.0041 | 89% |
| Ni–N | 1.899 | 2 | 0.0026 | 0.0026 | 0.0027 | 0.0030 | 0.0037 | 0.0045 | 90% |
| Ni–N | 1.904 | 2 | 0.0025 | 0.0025 | 0.0026 | 0.0030 | 0.0036 | 0.0044 | 90% |
| Ni–N | 1.967 | 2 | 0.0027 | 0.0027 | 0.0029 | 0.0034 | 0.0042 | 0.0052 | 86% |
| Ni–Br | 2.409 | 2 | 0.0023 | 0.0026 | 0.0038 | 0.0052 | 0.0075 | 0.0099 | 80% |
| Ni–Br | 2.567 | 2 | 0.0030 | 0.0040 | 0.0065 | 0.0092 | 0.0136 | 0.0179 | 64% |
| Ni–Br | 2.571 | 2 | 0.0031 | 0.0041 | 0.0065 | 0.0093 | 0.0137 | 0.0181 | 69% |
| Ni–Br | 2.585 | 2 | 0.0033 | 0.0043 | 0.0070 | 0.0099 | 0.0146 | 0.0193 | 71% |
| Ni–Br | 2.591 | 2 | 0.0032 | 0.0043 | 0.0069 | 0.0099 | 0.0145 | 0.0192 | 69% |
| Ni–Br | 2.614 | 2 | 0.0036 | 0.0049 | 0.0082 | 0.0119 | 0.0175 | 0.0232 | 64% |

Where a shell is narrow, a measurement sees its thermal σ² and the static variance of its lengths added together. By kind, and split at any gap of over 0.2 Å, these are:

| Pair | Contacts in the primitive cell | Mean length (Å) | Static variance (Å²) | Thermal σ² at 20 K (Å²) | At 300 K | Range of lengths (Å) | Range of σ² at 300 K |
| --- | --- | --- | --- | --- | --- | --- | --- |
| H–N | 8 | 1.018 | 0.0000 | 0.0052 | 0.0052 | 1.017 to 1.019 | 0.0052 to 0.0052 |
| H–Br | 8 | 2.873 | 0.0020 | 0.0194 | 0.0374 | 2.826 to 2.946 | 0.0310 to 0.0486 |
| Ni–N | 8 | 1.913 | 0.0011 | 0.0025 | 0.0030 | 1.880 to 1.967 | 0.0028 to 0.0034 |
| Ni–Br | 12 | 2.556 | 0.0046 | 0.0031 | 0.0093 | 2.409 to 2.614 | 0.0052 to 0.0119 |

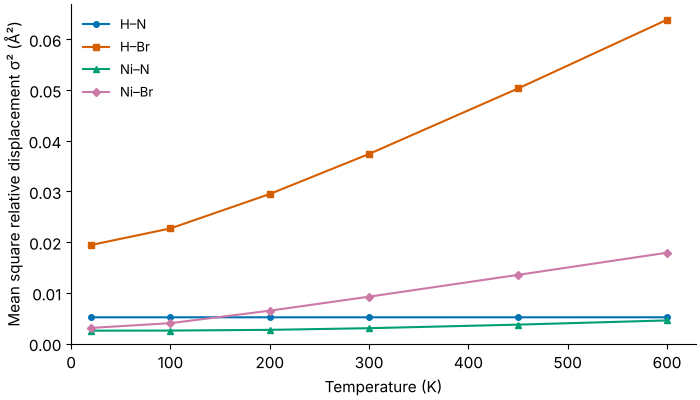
The mean σ² of each kind of near contact in S4. A stiff bond has a small value that rises slowly.

#### Pair distribution

Every pair within 13.5 Å adds a Gaussian of variance σ² at its distance. With ρᵢⱼ(r) the pairs of two elements per Å and per atom, each counted from both of its atoms, ρ the atoms per Å³ and w an element's weight, G(r) = Σ wᵢ·wⱼ·ρᵢⱼ(r)/(⟨w⟩²·r) − 4πr·ρ. Here ρ = 1/12.747. For X-rays w is taken as the atomic number, and for neutrons it is the natural element's scattering length in pymatgen's table. That length is negative for H, whose pairs with the other elements give negative peaks. At 300 K, in 1/Å²:

| r (Å) | X-rays | neutrons |
| --- | --- | --- |
| 1.20 | −1.18 | −1.55 |
| 1.30 | −1.28 | −1.26 |
| 1.40 | −1.38 | −1.20 |
| 1.50 | −1.48 | −0.92 |
| 1.60 | −1.57 | −0.75 |
| 1.70 | −1.67 | −1.03 |
| 1.80 | −1.24 | 2.28 |
| 1.90 | 0.63 | 15.96 |
| 2.00 | −1.09 | 4.40 |
| 2.10 | −2.02 | −1.63 |
| 2.20 | −2.09 | −2.47 |
| 2.30 | −1.27 | −3.31 |
| 2.40 | 1.51 | −2.59 |
| 2.50 | 4.11 | −0.79 |
| 2.60 | 4.86 | 0.04 |
| 2.70 | 1.21 | −1.72 |
| 2.80 | −1.13 | −2.68 |
| 2.90 | −1.52 | −3.67 |
| 3.00 | −1.30 | −3.01 |
| 3.10 | −1.27 | −2.19 |
| 3.20 | −1.89 | −2.68 |
| 3.30 | −1.79 | −1.89 |
| 3.40 | −0.55 | 0.00 |
| 3.50 | 2.26 | 3.14 |
| 3.60 | 4.95 | 6.25 |
| 3.70 | 5.05 | 7.54 |
| 3.80 | 2.47 | 5.69 |
| 3.90 | −0.55 | 0.59 |
| 4.00 | −2.08 | −2.30 |
| 4.10 | −2.57 | −3.58 |
| 4.20 | −2.53 | −4.04 |
| 4.30 | −1.72 | −2.62 |
| 4.40 | −0.30 | 0.35 |
| 4.50 | 0.45 | 1.44 |
| 4.60 | −0.17 | 0.26 |
| 4.70 | −1.03 | −1.08 |
| 4.80 | −1.24 | −2.26 |
| 4.90 | −1.49 | −3.50 |
| 5.00 | −1.52 | −4.01 |
| 5.10 | −0.28 | −2.72 |
| 5.20 | 0.67 | −1.06 |
| 5.30 | 0.09 | −0.67 |
| 5.40 | −0.82 | −1.21 |
| 5.50 | −1.06 | −1.81 |
| 5.60 | −0.57 | −1.66 |
| 5.70 | 0.87 | 0.23 |
| 5.80 | 2.48 | 2.82 |
| 5.90 | 2.31 | 3.18 |
| 6.00 | 0.75 | 1.73 |
| 6.10 | −0.16 | 0.89 |
| 6.20 | 0.13 | 0.93 |
| 6.30 | 0.73 | 1.13 |
| 6.40 | 0.83 | 1.43 |
| 6.50 | 0.12 | 0.82 |
| 6.60 | −1.00 | −1.00 |
| 6.70 | −1.86 | −2.68 |
| 6.80 | −2.25 | −3.46 |
| 6.90 | −2.19 | −3.37 |
| 7.00 | −1.61 | −2.44 |
| 7.10 | −0.71 | −0.77 |
| 7.20 | 0.13 | 1.34 |
| 7.30 | 0.88 | 3.63 |
| 7.40 | 1.72 | 5.62 |
| 7.50 | 2.41 | 6.67 |
| 7.60 | 2.55 | 6.36 |
| 7.70 | 2.28 | 5.19 |
| 7.80 | 1.99 | 4.36 |
| 7.90 | 1.40 | 3.53 |
| 8.00 | 0.33 | 1.71 |

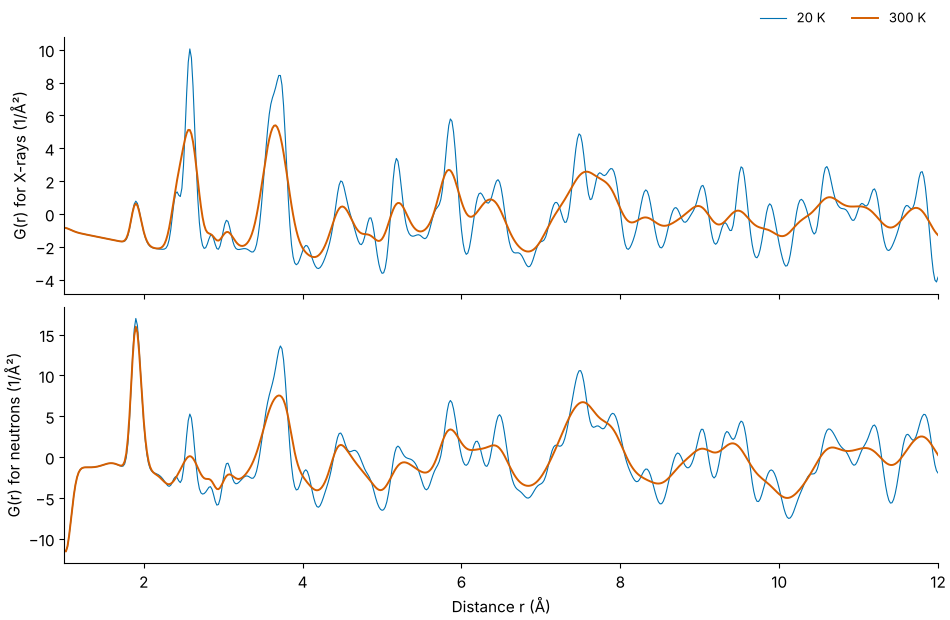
The reduced pair distribution function of S4 at 20 and 300 K, weighted for X-rays and for neutrons. The peaks' widths come from harmonic vibration alone, with no instrument's blur.

#### Kinetic energies and isotopes

An atom's kinetic energy K is half of its share of every mode's energy, and its mean force constant is its mass times its mean square angular frequency. K exceeds the classical 3kT/2 by an amount that, when hot, goes as the force constant over the mass, so among one element's sites the stiffest draws the heavy isotopes most. Modes too soft to count elsewhere are given their classical energy here. For a nominal isotope one unit heavier than the element's mean mass m, whether or not it has one, ln β = (K/kT − 3/2)/(m + 1), to first order in the mass. For the first site below at 300 K that is (162.230/25.852 − 1.5)/(1.01 + 1) = 2378.15×10⁻³. Between two phases at equilibrium the difference of their 1000 ln β is the vibrational part of the fractionation, per thousand. In the heaviest elements the nucleus's size matters more.

| Element | Atoms | Nearest neighbour (Å) | K at 20 K (meV) | K at 300 K | K at 600 K | Force constant (N/m) | 1000 ln β at 300 K | At 600 K |
| --- | --- | --- | --- | --- | --- | --- | --- | --- |
| H | 2 | 1.017 | 158.490 | 162.230 | 176.601 | 266 | 2378.15 | 953.99 |
| H | 2 | 1.019 | 156.315 | 160.190 | 174.968 | 260 | 2338.86 | 938.26 |
| H | 2 | 1.018 | 156.781 | 160.643 | 175.397 | 262 | 2347.58 | 942.40 |
| H | 2 | 1.019 | 155.535 | 159.497 | 174.458 | 259 | 2325.50 | 933.35 |
| N | 2 | 1.019 | 57.184 | 69.676 | 98.741 | 674 | 79.64 | 27.30 |
| N | 2 | 1.017 | 56.460 | 68.696 | 98.155 | 663 | 77.12 | 26.55 |
| Ni | 2 | 1.880 | 22.904 | 45.253 | 81.035 | 333 | 4.20 | 1.13 |
| Ni | 2 | 1.967 | 15.865 | 41.563 | 79.000 | 136 | 1.80 | 0.47 |
| Br | 2 | 2.567 | 11.019 | 39.919 | 78.130 | 73 | 0.55 | 0.14 |
| Br | 2 | 2.409 | 11.440 | 40.072 | 78.209 | 83 | 0.62 | 0.16 |

### Limits

As a test, six supercells were drawn from the harmonic phonons' own distribution of displacements, with zero-point motion. This is the rms force that the harmonic constants miss in them, as a share of the whole, at the first of 100, 300 and 600 K where it passes 40%. A large share need not shift an element's mean frequency much.

| T (K) | All atoms of S4 | H | N | Ni | Br |
| --- | --- | --- | --- | --- | --- |
| 100 | 44% | 45% | 44% | 20% | 20% |

The motion is harmonic, so the peaks are symmetric. These values have no error bar of their own. The potential has no spins, so magnetic order, its heat capacity and its coupling to the lattice are left out. In S4 44% of the rms force at 100 K isn't harmonic, so its values at that temperature and above are rough. No separate long-range electric term is added to the phonons, so the splitting of longitudinal from transverse optical modes is missing at Γ and rough near it. A shell ends at the widest gap in its distances that begins within 1.35 times the shortest. For loose contacts a small change of structure can move that end far, so their counts and means can't be compared between polymorphs. The H–Br contacts stop at 2.946 Å, and the next is at 3.268 Å. Hydrogen's ln β is rough, since it is first order in a mass that doubles.

## Optical properties of NiH2BrN in polymorph S4

It is one ordered structure, in space group P-1.

#### Set-up

The cell has 20 atoms, and these vectors in Å, which fix the axes x, y and z and all fractional coordinates: a₁ = (3.7428, -0.0108, -0.0526); a₂ = (1.4776, 7.4043, -0.0196); a₃ = (1.2726, -0.0864, 9.1161). The ground state is that of r²SCAN+rVV10 in VASP, at 600 eV on a 6×3×3 mesh, with 128 valence electrons. A Hubbard U − J of 2.2 eV on the d shell of Ni is added, as calculated in VASP for this composition, chosen within the range tried to match HSE06's moment, and the structure is kept as it was relaxed, without a U and with the relaxation's own spins. The spins are in the lowest collinear order that was found for a cell of 20 atoms, with all parallel.

(This output is printed above, under “Charges and bonding of NiH2BrN in polymorph S4”.)

Its density was then held while many empty bands were found on other meshes. ε₂ is the sum of the squared dipoles of all the vertical transitions at each energy, integrated by tetrahedra, and ε₁ follows from it by the Kramers–Kronig relation. This treats electrons and holes as independent, so it has no excitons, no local fields and no transitions that need a phonon. These are the optical run's main settings.

```
ENCUT = 600
NBANDS = 152
ISMEAR = -5
SIGMA = 0.03
ISPIN = 2
LDAU = True
LDAUL = -1 -1 2 -1
LDAUU = 0.0 0.0 2.2 0.0
METAGGA = R2SCAN
LUSE_VDW = True
BPARAM = 11.95
CPARAM = 0.0093
ICHARG = 11
LOPTICS = True
OMEGAMAX = 120
NEDOS = 12001
CSHIFT = 1e-06
```

#### Convergence

On the 6×3×2 mesh VASP's real part begins with the static tensor:

```
  frequency dependent      REAL DIELECTRIC FUNCTION (independent particle, no local field effects) density-density
     E(ev)        X           Y           Z          XY          YZ          ZX
    0.000000    4.284980    4.304806    4.266352    0.179295   -0.215903    0.052661
```

On the 8×4×3 mesh VASP's real part begins with the static tensor:

```
  frequency dependent      REAL DIELECTRIC FUNCTION (independent particle, no local field effects) density-density
     E(ev)        X           Y           Z          XY          YZ          ZX
    0.000000    4.292803    4.314270    4.276236    0.178372   -0.217209    0.052855
```

| Mesh | Distinct points | Bands | Complete to (eV) | Least direct gap (eV) | ε₁(0) along x | Along y | Along z | Mean |
| --- | --- | --- | --- | --- | --- | --- | --- | --- |
| 6×3×2 | 20 | 152 | 26.1 | 1.939 | 4.285 | 4.305 | 4.266 | 4.285 |
| 8×4×3 | 50 | 160 | 27.17 | 1.929 | 4.293 | 4.314 | 4.276 | 4.294 |

A run is complete up to its top band's lowest level, measured from the valence top. VASP rounds the number of bands up to suit its processors, so two meshes can have unlike numbers. The finer mesh is the one used from here on. As a check, the static limit was also summed directly from the dipoles at the mesh's points, as ε = 1 + (8π e²/V) Σ w r²/ΔE, where r² is the squared dipole as a mean over x, y and z, with e² = 14.400 eV Å, V = 253.28 Å³ and w each point's weight with its spins. That gives 4.300, against 4.294 from VASP. Up to 24 eV, where both runs are complete, this sum is 4.244 on the coarser mesh and 4.241 on the finer. The table shows how this sum and the oscillator strengths build up with the transitions' energy.

| Up to (eV) | ε₁(0) so far | Electrons' worth of strength |
| --- | --- | --- |
| 2 | 1.003 | 0.00 |
| 3 | 1.084 | 0.11 |
| 4 | 1.303 | 0.62 |
| 5 | 1.654 | 1.92 |
| 6 | 2.143 | 4.66 |
| 7 | 2.431 | 6.86 |
| 8 | 2.689 | 9.54 |
| 9 | 2.965 | 13.20 |
| 10 | 3.204 | 17.16 |
| 12 | 3.606 | 26.04 |
| 14 | 3.874 | 34.26 |
| 16 | 4.022 | 40.30 |
| 18 | 4.108 | 44.86 |
| 20 | 4.169 | 48.89 |
| 22 | 4.211 | 52.25 |
| 24 | 4.241 | 55.18 |
| 26 | 4.262 | 57.58 |
| 28 | 4.277 | 59.58 |
| 30 | 4.287 | 61.01 |
| all | 4.300 | 66.51 |

A complete set of bands would give about the cell's 128 electrons, so 61 are missing, all in transitions above 27.17 eV. One electron's strength at the energy ΔE adds (4π e² ħ²/mV)/ΔE² = 5.44 eV²/ΔE² to the static permittivity. So the permittivity here is too low, by at most 61 × 5.44/27.17² = 0.45, and by less as far as those transitions lie higher.

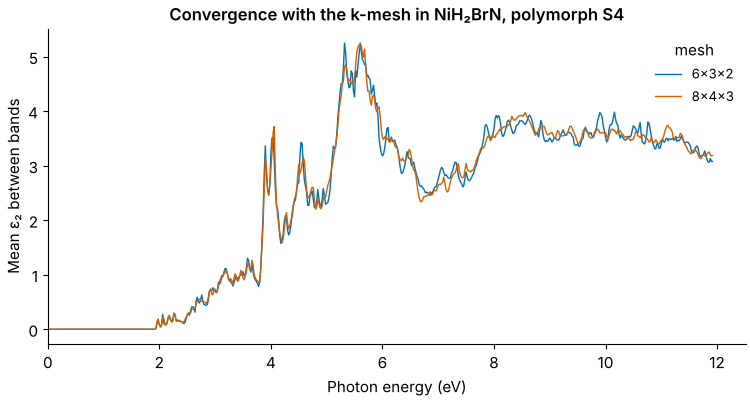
The mean ε₂ of transitions between bands on each k-mesh, as calculated, with no shift and no further smoothing.

#### The gap

The band edges were sought on the finer mesh and in a further run at the held density, at Γ and at the points where the band edges lay without a U. These are VASP's levels in eV round the gap, where the edges and the least direct gap lie.

```
 spin component 2
 k-point     2 :      -0.5000   -0.5000    0.0000
  band No.  band energies     occupation
     61       2.0106      1.00000
     62       2.2386      1.00000
     63       4.2465      0.00000
     64       4.2913      0.00000
 spin component 2
 k-point     1 :      -0.2500    0.0000    0.3333
  band No.  band energies     occupation
     61       1.8126      1.00000
     62       1.9949      1.00000
     63       3.9240      0.00000
     64       4.0748      0.00000
```

So r²SCAN+rVV10+U has the valence top at (-0.5, -0.5, 0), spin 2 and the conduction bottom at (-0.25, 0, 0.333), spin 2, and its gap is 3.9240 − 2.2386 = 1.685 eV. The least direct gap is 1.929 eV, at (-0.25, 0, 0.333), spin 2.

A semilocal functional tends to make gaps too narrow, so the levels were calculated again in the hybrid HSE06, with no U. A gap needs fewer k-points than a spectrum does. It was run at 500 eV on a 4×2×2 mesh, with the points where the band edges lay without a U added at no weight where the mesh lacks them. r²SCAN+U was run first with the same settings and no rVV10, to give the starting orbitals and a gap to compare with.

```
 spin component 1
 k-point     1 :       0.0000    0.0000    0.0000
  band No.  band energies     occupation
     65       1.7149      1.00000
     66       1.8164      1.00000
     67       4.8032      0.00000
     68       5.0945      0.00000
 k-point     2 :       0.2500    0.0000    0.0000
  band No.  band energies     occupation
     65       1.8254      1.00000
     66       2.0149      1.00000
     67       4.8717      0.00000
     68       5.0346      0.00000
 k-point     3 :       0.5000    0.0000    0.0000
  band No.  band energies     occupation
     65       2.0010      1.00000
     66       2.2375      1.00000
     67       4.9015      0.00000
     68       4.9479      0.00000
 k-point     4 :       0.0000    0.5000    0.0000
  band No.  band energies     occupation
     65       1.6974      1.00000
     66       1.8008      1.00000
     67       5.0185      0.00000
     68       5.1489      0.00000
 k-point     5 :       0.2500    0.5000    0.0000
  band No.  band energies     occupation
     65       1.8349      1.00000
     66       1.9987      1.00000
     67       5.0782      0.00000
     68       5.1246      0.00000
 k-point     6 :       0.5000    0.5000    0.0000
  band No.  band energies     occupation
     65       2.0153      1.00000
     66       2.2430      1.00000
     67       5.0205      0.00000
     68       5.1231      0.00000
 k-point     7 :       0.0000    0.0000    0.5000
  band No.  band energies     occupation
     65       1.7146      1.00000
     66       1.8057      1.00000
     67       4.8335      0.00000
     68       4.9950      0.00000
 k-point     8 :       0.2500    0.0000    0.5000
  band No.  band energies     occupation
     65       1.8333      1.00000
     66       2.0063      1.00000
     67       4.8341      0.00000
     68       5.0918      0.00000
 k-point     9 :       0.5000    0.0000    0.5000
  band No.  band energies     occupation
     65       2.0051      1.00000
     66       2.2366      1.00000
     67       4.7868      0.00000
     68       5.0904      0.00000
 k-point    10 :       0.0000    0.5000    0.5000
  band No.  band energies     occupation
     65       1.7338      1.00000
     66       1.7857      1.00000
     67       5.0308      0.00000
     68       5.2733      0.00000
 k-point    11 :       0.2500    0.5000    0.5000
  band No.  band energies     occupation
     65       1.8305      1.00000
     66       2.0007      1.00000
     67       5.0273      0.00000
     68       5.1750      0.00000
 k-point    12 :       0.5000    0.5000    0.5000
  band No.  band energies     occupation
     65       2.0291      1.00000
     66       2.2429      1.00000
     67       4.9815      0.00000
     68       5.0514      0.00000
 k-point    13 :      -0.1667    0.0000    0.3333
  band No.  band energies     occupation
     65       1.7594      1.00000
     66       1.9055      1.00000
     67       4.8581      0.00000
     68       5.0436      0.00000
 spin component 2
 k-point     1 :       0.0000    0.0000    0.0000
  band No.  band energies     occupation
     61       1.6638      1.00000
     62       1.8145      1.00000
     63       4.1589      0.00000
     64       4.1981      0.00000
 k-point     2 :       0.2500    0.0000    0.0000
  band No.  band energies     occupation
     61       1.8242      1.00000
     62       2.0106      1.00000
     63       4.0075      0.00000
     64       4.0833      0.00000
 k-point     3 :       0.5000    0.0000    0.0000
  band No.  band energies     occupation
     61       2.0196      1.00000
     62       2.2469      1.00000
     63       4.2548      0.00000
     64       4.3009      0.00000
 k-point     4 :       0.0000    0.5000    0.0000
  band No.  band energies     occupation
     61       1.6808      1.00000
     62       1.7794      1.00000
     63       4.2046      0.00000
     64       4.2178      0.00000
 k-point     5 :       0.2500    0.5000    0.0000
  band No.  band energies     occupation
     61       1.8229      1.00000
     62       1.9949      1.00000
     63       4.0064      0.00000
     64       4.0873      0.00000
 k-point     6 :       0.5000    0.5000    0.0000
  band No.  band energies     occupation
     61       2.0283      1.00000
     62       2.2552      1.00000
     63       4.2610      0.00000
     64       4.3071      0.00000
 k-point     7 :       0.0000    0.0000    0.5000
  band No.  band energies     occupation
     61       1.6818      1.00000
     62       1.7999      1.00000
     63       4.1864      0.00000
     64       4.2035      0.00000
 k-point     8 :       0.2500    0.0000    0.5000
  band No.  band energies     occupation
     61       1.8344      1.00000
     62       2.0129      1.00000
     63       3.9530      0.00000
     64       4.0864      0.00000
 k-point     9 :       0.5000    0.0000    0.5000
  band No.  band energies     occupation
     61       2.0161      1.00000
     62       2.2441      1.00000
     63       4.2298      0.00000
     64       4.2733      0.00000
 k-point    10 :       0.0000    0.5000    0.5000
  band No.  band energies     occupation
     61       1.6620      1.00000
     62       1.7936      1.00000
     63       4.2044      0.00000
     64       4.2136      0.00000
 k-point    11 :       0.2500    0.5000    0.5000
  band No.  band energies     occupation
     61       1.8285      1.00000
     62       1.9995      1.00000
     63       4.0009      0.00000
     64       4.0922      0.00000
 k-point    12 :       0.5000    0.5000    0.5000
  band No.  band energies     occupation
     61       2.0479      1.00000
     62       2.2491      1.00000
     63       4.2125      0.00000
     64       4.3261      0.00000
 k-point    13 :      -0.1667    0.0000    0.3333
  band No.  band energies     occupation
     61       1.7385      1.00000
     62       1.9138      1.00000
     63       3.9532      0.00000
     64       4.0896      0.00000
```

Its gap is 3.9530 − 2.2552 = 1.698 eV, and its least direct gap among these few points 1.940 eV. The hybrid then took these settings and cycles.

```
ENCUT = 500
NBANDS = 74
ISPIN = 2
GGA = PE
LHFCALC = True
HFSCREEN = 0.20787
PRECFOCK = Fast
```

```
       N       E                     dE             d eps       ncg     rms          rms(c)
DAV:   1    -0.113829468447E+03   -0.11383E+03   -0.15007E+00  7064   0.313E+01    0.963E-01
DAV:   2    -0.113851119718E+03   -0.21651E-01   -0.24775E-01  7170   0.112E+01    0.540E-01
DAV:   3    -0.113853743056E+03   -0.26233E-02   -0.36846E-02  6456   0.469E+00    0.388E-01
DAV:   4    -0.113852828679E+03    0.91438E-03   -0.62181E-03  4940   0.271E+00    0.292E-01
DAV:   5    -0.113851778461E+03    0.10502E-02   -0.78749E-04  2964   0.113E+00    0.219E-01
DAV:   6    -0.113851383486E+03    0.39498E-03   -0.17481E-03  3318   0.729E-01    0.160E-01
DAV:   7    -0.113851344917E+03    0.38569E-04   -0.15198E-03  2966   0.674E-01
   1 F= -.11385134E+03 E0= -.11385134E+03  d E =-.312937E-40  mag=     4.0000
```

These are its levels at every point that was run.

```
 spin component 1
 k-point     1 :       0.0000    0.0000    0.0000
  band No.  band energies     occupation
     65       0.8052      1.00000
     66       0.8605      1.00000
     67       5.4788      0.00000
     68       5.6886      0.00000
 k-point     2 :       0.2500    0.0000    0.0000
  band No.  band energies     occupation
     65       0.8747      1.00000
     66       1.0336      1.00000
     67       5.5574      0.00000
     68       5.6881      0.00000
 k-point     3 :       0.5000    0.0000    0.0000
  band No.  band energies     occupation
     65       0.9532      1.00000
     66       1.2442      1.00000
     67       5.5697      0.00000
     68       5.6252      0.00000
 k-point     4 :       0.0000    0.5000    0.0000
  band No.  band energies     occupation
     65       0.8301      1.00000
     66       0.8475      1.00000
     67       5.6301      0.00000
     68       5.9076      0.00000
 k-point     5 :       0.2500    0.5000    0.0000
  band No.  band energies     occupation
     65       0.9201      1.00000
     66       1.0781      1.00000
     67       5.7230      0.00000
     68       5.8753      0.00000
 k-point     6 :       0.5000    0.5000    0.0000
  band No.  band energies     occupation
     65       0.9806      1.00000
     66       1.2535      1.00000
     67       5.7498      0.00000
     68       5.7751      0.00000
 k-point     7 :       0.0000    0.0000    0.5000
  band No.  band energies     occupation
     65       0.7671      1.00000
     66       0.8364      1.00000
     67       5.5267      0.00000
     68       5.5848      0.00000
 k-point     8 :       0.2500    0.0000    0.5000
  band No.  band energies     occupation
     65       0.8505      1.00000
     66       1.0483      1.00000
     67       5.5488      0.00000
     68       5.7260      0.00000
 k-point     9 :       0.5000    0.0000    0.5000
  band No.  band energies     occupation
     65       0.9659      1.00000
     66       1.2544      1.00000
     67       5.4963      0.00000
     68       5.7261      0.00000
 k-point    10 :       0.0000    0.5000    0.5000
  band No.  band energies     occupation
     65       0.8099      1.00000
     66       0.8244      1.00000
     67       5.7807      0.00000
     68       5.9354      0.00000
 k-point    11 :       0.2500    0.5000    0.5000
  band No.  band energies     occupation
     65       0.9696      1.00000
     66       1.0143      1.00000
     67       5.7642      0.00000
     68       5.8414      0.00000
 k-point    12 :       0.5000    0.5000    0.5000
  band No.  band energies     occupation
     65       0.9901      1.00000
     66       1.2582      1.00000
     67       5.6778      0.00000
     68       5.7114      0.00000
 k-point    13 :      -0.1667    0.0000    0.3333
  band No.  band energies     occupation
     65       0.8151      1.00000
     66       0.9570      1.00000
     67       5.5662      0.00000
     68       5.6656      0.00000
 spin component 2
 k-point     1 :       0.0000    0.0000    0.0000
  band No.  band energies     occupation
     61       0.6574      1.00000
     62       0.8366      1.00000
     63       4.5221      0.00000
     64       4.5755      0.00000
 k-point     2 :       0.2500    0.0000    0.0000
  band No.  band energies     occupation
     61       0.7767      1.00000
     62       1.0140      1.00000
     63       4.3557      0.00000
     64       4.4361      0.00000
 k-point     3 :       0.5000    0.0000    0.0000
  band No.  band energies     occupation
     61       0.9739      1.00000
     62       1.2519      1.00000
     63       4.6393      0.00000
     64       4.6964      0.00000
 k-point     4 :       0.0000    0.5000    0.0000
  band No.  band energies     occupation
     61       0.6796      1.00000
     62       0.7613      1.00000
     63       4.5774      0.00000
     64       4.5841      0.00000
 k-point     5 :       0.2500    0.5000    0.0000
  band No.  band energies     occupation
     61       0.7782      1.00000
     62       0.9905      1.00000
     63       4.3506      0.00000
     64       4.4409      0.00000
 k-point     6 :       0.5000    0.5000    0.0000
  band No.  band energies     occupation
     61       0.9865      1.00000
     62       1.2579      1.00000
     63       4.6484      0.00000
     64       4.6711      0.00000
 k-point     7 :       0.0000    0.0000    0.5000
  band No.  band energies     occupation
     61       0.6957      1.00000
     62       0.7893      1.00000
     63       4.5588      0.00000
     64       4.5726      0.00000
 k-point     8 :       0.2500    0.0000    0.5000
  band No.  band energies     occupation
     61       0.7917      1.00000
     62       1.0193      1.00000
     63       4.2888      0.00000
     64       4.4453      0.00000
 k-point     9 :       0.5000    0.0000    0.5000
  band No.  band energies     occupation
     61       0.9680      1.00000
     62       1.2478      1.00000
     63       4.6173      0.00000
     64       4.6519      0.00000
 k-point    10 :       0.0000    0.5000    0.5000
  band No.  band energies     occupation
     61       0.6440      1.00000
     62       0.8105      1.00000
     63       4.5691      0.00000
     64       4.5880      0.00000
 k-point    11 :       0.2500    0.5000    0.5000
  band No.  band energies     occupation
     61       0.7915      1.00000
     62       0.9927      1.00000
     63       4.3351      0.00000
     64       4.4486      0.00000
 k-point    12 :       0.5000    0.5000    0.5000
  band No.  band energies     occupation
     61       1.0126      1.00000
     62       1.2530      1.00000
     63       4.6024      0.00000
     64       4.7227      0.00000
 k-point    13 :      -0.1667    0.0000    0.3333
  band No.  band energies     occupation
     61       0.7038      1.00000
     62       0.9186      1.00000
     63       4.2892      0.00000
     64       4.4422      0.00000
```

The valence top lies at (0.5, 0.5, 0.5) in spin 1 and the conduction bottom at (0.25, 0, 0.5) in spin 2, so the gap is 4.2888 − 1.2582 = 3.031 eV. Among these points the least direct gap is 3.269 eV, at (0.25, 0, 0.5). At the same settings the hybrid thus changes the gap by +1.333 eV. Those settings, with no rVV10, a lower cutoff and fewer points, take the gap from r²SCAN+rVV10+U's 1.685 to 1.698 eV, which no error bar here covers. Against the gap of the spectrum's own bands, HSE06's lies 3.0306 − 1.6854 = 1.3452 eV higher. Moving all their empty levels up by that puts their least direct gap at 1.929 + 1.345 = 3.27 eV.

These are the gaps within each spin, from the levels of those two runs.

| Spin | r²SCAN+U (eV) | HSE06 (eV) | Change |
| --- | --- | --- | --- |
| 1 | 2.544 | 4.221 | +1.677 |
| 2 | 1.698 | 3.031 | +1.333 |

So one shift doesn't suit every transition. The table of error bars also has the values with all of them moved by 1.677 eV, which shows what that could do to the permittivity and index, and doesn't apply to the edge.

For an error bar both were run again on a 3×2×1 mesh. First r²SCAN+U, then HSE06:

```
 spin component 2
 k-point     5 :      -0.5000   -0.5000    0.0000
  band No.  band energies     occupation
     61       2.0268      1.00000
     62       2.2538      1.00000
     63       4.2562      0.00000
     64       4.3054      0.00000
 spin component 2
 k-point     6 :      -0.1667    0.0000    0.3333
  band No.  band energies     occupation
     61       1.7378      1.00000
     62       1.9126      1.00000
     63       3.9491      0.00000
     64       4.0849      0.00000
```

```
 spin component 2
 k-point     5 :      -0.5000   -0.5000    0.0000
  band No.  band energies     occupation
     61       0.9824      1.00000
     62       1.2546      0.99959
     63       4.6458      0.00000
     64       4.6796      0.00000
 spin component 2
 k-point     6 :      -0.1667    0.0000    0.3333
  band No.  band energies     occupation
     61       0.7074      1.00000
     62       0.9216      1.00000
     63       4.2808      0.00000
     64       4.4339      0.00000
```

Here the gaps are 3.9491 − 2.2538 = 1.695 eV and 4.2808 − 1.2546 = 3.026 eV, so the hybrid's change is +1.331 eV. HSE06's gaps on the two meshes differ by |3.0306 − 3.0262| = 0.0044 eV.

Heavy atoms' orbitals make up part of the band edges, so r²SCAN+U was also run with spinors and spin–orbit coupling, self-consistently on a 3×2×2 mesh with the points where the band edges lay without a U added, and with the spins along z. These are the edges without the coupling, and then with it, where each level holds one electron.

```
 spin component 2
 k-point     9 :      -0.5000   -0.5000    0.0000
  band No.  band energies     occupation
     61       2.0237      1.00000
     62       2.2510      1.00000
     63       4.2555      0.00000
     64       4.3040      0.00000
 spin component 2
 k-point    10 :      -0.1667    0.0000    0.3333
  band No.  band energies     occupation
     61       1.7343      1.00000
     62       1.9098      1.00000
     63       3.9479      0.00000
     64       4.0845      0.00000
```

```
 k-point    13 :      -0.5000   -0.5000    0.0000
  band No.  band energies     occupation
    125       2.0334      1.00000
    126       2.0437      1.00000
    127       2.2493      1.00000
    128       2.2638      1.00000
    129       4.2548      0.00000
    130       4.3019      0.00000
    131       4.3445      0.00000
    132       4.4863      0.00000
 k-point    14 :      -0.1667    0.0000    0.3333
  band No.  band energies     occupation
    125       1.7678      1.00000
    126       1.7788      1.00000
    127       1.9189      1.00000
    128       1.9253      1.00000
    129       3.9483      0.00000
    130       4.0833      0.00000
    131       4.4565      0.00000
    132       4.5825      0.00000
```

The gap goes from 3.9479 − 2.2510 = 1.697 eV to 3.9483 − 2.2638 = 1.685 eV, a change of -0.012 eV. Added to HSE06's gap, that gives 3.02 eV. The spectrum below leaves the coupling out.

#### Which transitions are allowed

A transition's oscillator strength along an axis is f = ΔE |r|² / (ħ²/2m), with r the dipole between its two states, read from VASP's file WAVEDER. It is added up over degenerate levels, for one spin. ħ²/2m is 3.810 eV Å². Here and below, physical constants are CODATA's. V1 is the highest filled band and C1 the lowest empty one. Here a transition counts as allowed if f reaches 0.05 along some axis, as forbidden if it stays under 0.001, and as weak in between. These are the lowest at the points of the further run, among those from at most the 11 highest filled bands to at most the 7 lowest empty ones, with r²SCAN+rVV10+U's own energies.

At (-0.25, 0, 0.333):

| ΔE (eV) | Spin | From | To | r² along x, y, z (Å²) | f along x | f along y | f along z | Kind |
| --- | --- | --- | --- | --- | --- | --- | --- | --- |
| 1.929 | 2 | V1 (Ni d 88%) | C1 (Ni d 90%) | 0.0003, 0.0112, 0.0247 | 0.0001 | 0.0056 | 0.0125 | weak |
| 2.080 | 2 | V1 (Ni d 88%) | C2 (Ni d 89%) | 0.0052, 0.0045, 0.0106 | 0.0028 | 0.0024 | 0.0058 | weak |
| 2.111 | 2 | V2 (Ni d 91%) | C1 (Ni d 90%) | 0.0333, 0.0203, 0.0014 | 0.0185 | 0.0112 | 0.0008 | weak |
| 2.262 | 2 | V2 (Ni d 91%) | C2 (Ni d 89%) | 0.0333, 0.0140, 0.0040 | 0.0198 | 0.0083 | 0.0024 | weak |
| 2.424 | 2 | V3 (Ni d 95%) | C1 (Ni d 90%) | 0.0011, 0.0000, 0.0014 | 0.0007 | 0.0000 | 0.0009 | forbidden |
| 2.516 | 2 | V4 (Ni d 96%) | C1 (Ni d 90%) | 0.0133, 0.0010, 0.0025 | 0.0088 | 0.0007 | 0.0016 | weak |
| 2.521 | 2 | V1 (Ni d 88%) | C3 (Ni d 83%) | 0.0000, 0.0216, 0.0003 | 0.0000 | 0.0143 | 0.0002 | weak |
| 2.575 | 2 | V1 (Ni d 88%) | C4 (Ni d 79% and Br p 11%) | 0.0018, 0.0000, 0.0004 | 0.0012 | 0.0000 | 0.0003 | weak |
| 2.575 | 2 | V3 (Ni d 95%) | C2 (Ni d 89%) | 0.0203, 0.0078, 0.0177 | 0.0137 | 0.0053 | 0.0120 | weak |
| 2.594 | 2 | V5 (Ni d 91%) | C1 (Ni d 90%) | 0.0353, 0.0001, 0.0065 | 0.0241 | 0.0000 | 0.0044 | weak |
| 2.644 | 2 | V6 (Ni d 94%) | C1 (Ni d 90%) | 0.0001, 0.0001, 0.0004 | 0.0001 | 0.0001 | 0.0003 | forbidden |
| 2.667 | 2 | V4 (Ni d 96%) | C2 (Ni d 89%) | 0.0017, 0.0095, 0.0058 | 0.0012 | 0.0067 | 0.0041 | weak |

At (-0.5, -0.5, 0):

| ΔE (eV) | Spin | From | To | r² along x, y, z (Å²) | f along x | f along y | f along z | Kind |
| --- | --- | --- | --- | --- | --- | --- | --- | --- |
| 2.008 | 2 | V1 (Ni d 88%) | C1 (Ni d 88%) | 0.0000, 0.0000, 0.0000 | 0.0000 | 0.0000 | 0.0000 | forbidden |
| 2.053 | 2 | V1 (Ni d 88%) | C2 (Ni d 86% and Br p 11%) | 0.0638, 0.0013, 0.0041 | 0.0343 | 0.0007 | 0.0022 | weak |
| 2.083 | 2 | V1 (Ni d 88%) | C3 (Ni d 86%) | 0.0002, 0.0010, 0.0219 | 0.0001 | 0.0006 | 0.0120 | weak |
| 2.226 | 2 | V1 (Ni d 88%) | C4 (Ni d 80%) | 0.0000, 0.0000, 0.0000 | 0.0000 | 0.0000 | 0.0000 | forbidden |
| 2.236 | 2 | V2 (Ni d 92%) | C1 (Ni d 88%) | 0.0049, 0.0005, 0.0041 | 0.0029 | 0.0003 | 0.0024 | weak |
| 2.281 | 2 | V2 (Ni d 92%) | C2 (Ni d 86% and Br p 11%) | 0.0000, 0.0000, 0.0000 | 0.0000 | 0.0000 | 0.0000 | forbidden |
| 2.311 | 2 | V2 (Ni d 92%) | C3 (Ni d 86%) | 0.0000, 0.0000, 0.0000 | 0.0000 | 0.0000 | 0.0000 | forbidden |
| 2.454 | 2 | V2 (Ni d 92%) | C4 (Ni d 80%) | 0.0095, 0.0028, 0.0029 | 0.0061 | 0.0018 | 0.0019 | weak |
| 2.686 | 2 | V3 (Ni d 95%) | C1 (Ni d 88%) | 0.0209, 0.0025, 0.0339 | 0.0148 | 0.0018 | 0.0239 | weak |
| 2.731 | 2 | V3 (Ni d 95%) | C2 (Ni d 86% and Br p 11%) | 0.0000, 0.0000, 0.0000 | 0.0000 | 0.0000 | 0.0000 | forbidden |
| 2.760 | 2 | V4 (Ni d 88%) | C1 (Ni d 88%) | 0.0000, 0.0000, 0.0000 | 0.0000 | 0.0000 | 0.0000 | forbidden |
| 2.761 | 2 | V3 (Ni d 95%) | C3 (Ni d 86%) | 0.0000, 0.0000, 0.0000 | 0.0000 | 0.0000 | 0.0000 | forbidden |

At (-0.167, 0, 0.333):

| ΔE (eV) | Spin | From | To | r² along x, y, z (Å²) | f along x | f along y | f along z | Kind |
| --- | --- | --- | --- | --- | --- | --- | --- | --- |
| 2.038 | 2 | V1 (Ni d 88%) | C1 (Ni d 89%) | 0.0160, 0.0178, 0.0277 | 0.0086 | 0.0095 | 0.0148 | weak |
| 2.179 | 2 | V1 (Ni d 88%) | C2 (Ni d 88%) | 0.0004, 0.0026, 0.0276 | 0.0002 | 0.0015 | 0.0158 | weak |
| 2.215 | 2 | V2 (Ni d 90%) | C1 (Ni d 89%) | 0.0033, 0.0115, 0.0005 | 0.0019 | 0.0067 | 0.0003 | weak |
| 2.355 | 2 | V2 (Ni d 90%) | C2 (Ni d 88%) | 0.0562, 0.0077, 0.0028 | 0.0348 | 0.0048 | 0.0017 | weak |
| 2.451 | 2 | V3 (Ni d 94%) | C1 (Ni d 89%) | 0.0003, 0.0026, 0.0055 | 0.0002 | 0.0016 | 0.0036 | weak |
| 2.528 | 2 | V4 (Ni d 95%) | C1 (Ni d 89%) | 0.0031, 0.0010, 0.0130 | 0.0021 | 0.0006 | 0.0086 | weak |
| 2.539 | 2 | V1 (Ni d 88%) | C3 (Ni d 84%) | 0.0081, 0.0330, 0.0015 | 0.0054 | 0.0220 | 0.0010 | weak |
| 2.591 | 2 | V3 (Ni d 94%) | C2 (Ni d 88%) | 0.0126, 0.0053, 0.0158 | 0.0086 | 0.0036 | 0.0108 | weak |
| 2.649 | 2 | V5 (Ni d 92%) | C1 (Ni d 89%) | 0.0339, 0.0000, 0.0043 | 0.0236 | 0.0000 | 0.0030 | weak |
| 2.668 | 2 | V1 (Ni d 88%) | C4 (Ni d 80% and Br p 10%) | 0.0063, 0.0005, 0.0015 | 0.0044 | 0.0004 | 0.0011 | weak |
| 2.668 | 2 | V4 (Ni d 95%) | C2 (Ni d 88%) | 0.0026, 0.0137, 0.0119 | 0.0019 | 0.0096 | 0.0083 | weak |
| 2.684 | 2 | V6 (Ni d 91%) | C1 (Ni d 89%) | 0.0075, 0.0010, 0.0012 | 0.0053 | 0.0007 | 0.0008 | weak |

At Γ:

| ΔE (eV) | Spin | From | To | r² along x, y, z (Å²) | f along x | f along y | f along z | Kind |
| --- | --- | --- | --- | --- | --- | --- | --- | --- |
| 2.347 | 2 | V1 (Ni d 89%) | C1 (Ni d 83% and Br p 11%) | 0.0172, 0.0133, 0.0035 | 0.0106 | 0.0082 | 0.0022 | weak |
| 2.390 | 2 | V1 (Ni d 89%) | C2 (Ni d 84% and Br p 13%) | 0.0000, 0.0000, 0.0000 | 0.0000 | 0.0000 | 0.0000 | forbidden |
| 2.500 | 2 | V2 (Ni d 87%) | C1 (Ni d 83% and Br p 11%) | 0.0000, 0.0000, 0.0000 | 0.0000 | 0.0000 | 0.0000 | forbidden |
| 2.501 | 2 | V1 (Ni d 89%) | C3 (Ni d 82% and Br p 11%) | 0.0948, 0.0434, 0.0158 | 0.0622 | 0.0285 | 0.0103 | allowed |
| 2.542 | 2 | V2 (Ni d 87%) | C2 (Ni d 84% and Br p 13%) | 0.0095, 0.0015, 0.0275 | 0.0063 | 0.0010 | 0.0183 | weak |
| 2.552 | 2 | V1 (Ni d 89%) | C4 (Ni d 83%) | 0.0000, 0.0000, 0.0000 | 0.0000 | 0.0000 | 0.0000 | forbidden |
| 2.653 | 2 | V2 (Ni d 87%) | C3 (Ni d 82% and Br p 11%) | 0.0000, 0.0000, 0.0000 | 0.0000 | 0.0000 | 0.0000 | forbidden |
| 2.683 | 2 | V3 (Ni d 94%) | C1 (Ni d 83% and Br p 11%) | 0.0000, 0.0000, 0.0000 | 0.0000 | 0.0000 | 0.0000 | forbidden |
| 2.704 | 2 | V2 (Ni d 87%) | C4 (Ni d 83%) | 0.1105, 0.0009, 0.0163 | 0.0784 | 0.0007 | 0.0116 | allowed |
| 2.726 | 2 | V3 (Ni d 94%) | C2 (Ni d 84% and Br p 13%) | 0.0148, 0.0045, 0.0020 | 0.0106 | 0.0032 | 0.0015 | weak |
| 2.769 | 2 | V4 (Ni d 97%) | C1 (Ni d 83% and Br p 11%) | 0.0000, 0.0000, 0.0000 | 0.0000 | 0.0000 | 0.0000 | forbidden |
| 2.811 | 2 | V4 (Ni d 97%) | C2 (Ni d 84% and Br p 13%) | 0.0204, 0.0003, 0.0050 | 0.0151 | 0.0002 | 0.0037 | weak |

The lowest transition, at (-0.25, 0, 0.333), goes from Ni d 88% to Ni d 90%. It is weak, with f = 0.013 along z. The lowest allowed one at the points listed lies 0.572 eV higher, at Γ.

#### The spectrum

These are rows of VASP's imaginary part, every 0.1 eV and then every 0.5, on the 8×4×3 mesh, from just under the gap, before any shift.

```
  frequency dependent IMAGINARY DIELECTRIC FUNCTION (independent particle, no local field effects) density-density
     E(ev)      X         Y         Z        XY        YZ        ZX
    1.700000    0.000000    0.000000    0.000000    0.000000    0.000000    0.000000
    1.800000    0.000000    0.000000    0.000000    0.000000    0.000000    0.000000
    1.900000    0.000000    0.000000    0.000000    0.000000    0.000000    0.000000
    2.000000    0.119481    0.077454    0.058428   -0.021723   -0.040480   -0.010633
    2.100000    0.060203    0.051346    0.079840   -0.037636   -0.036996    0.030718
    2.200000    0.272072    0.086526    0.150660   -0.095305   -0.046881    0.103281
    2.300000    0.236438    0.070185    0.135216   -0.077170   -0.032552    0.102361
    2.400000    0.228258    0.047703    0.134702   -0.054759   -0.024935    0.087552
    2.500000    0.387396    0.089108    0.295707   -0.034542   -0.074242   -0.013591
    2.600000    0.577427    0.173177    0.370113    0.078493   -0.128446   -0.230969
    2.700000    0.905159    0.187375    0.533227    0.120379   -0.179060   -0.323695
    2.800000    0.827543    0.236451    0.444361    0.170201   -0.138368   -0.248378
    2.900000    1.113780    0.601956    0.435878    0.466023   -0.205995   -0.132918
    3.000000    0.935464    0.677903    0.654783    0.211162   -0.251478   -0.061979
    3.100000    1.043283    1.084489    0.675572    0.167882   -0.338057   -0.038033
    3.200000    1.472030    1.219732    0.631653    0.167610   -0.249626   -0.019981
    3.300000    1.047154    0.928381    0.696461    0.261729   -0.138117    0.061948
    3.400000    1.254353    0.655372    0.680156    0.265835    0.044154    0.101366
    3.500000    1.025328    0.922782    0.890986    0.315173    0.046369    0.230177
    3.600000    0.723468    1.512922    1.459499    0.332205   -0.073349    0.384411
    3.700000    0.774663    1.347533    0.864750    0.547596    0.201962    0.417111
    3.800000    0.644585    1.236794    0.758647    0.559851    0.480243    0.466692
    3.900000    2.874369    4.632130    2.123199    2.600178    1.351086    1.471382
    4.000000    2.301421    3.938294    2.537671    2.083895    0.742067    0.876136
    4.100000    2.303105    1.754054    2.809860    0.700872    0.560919    0.494421
    4.200000    2.080537    0.602250    2.020408   -0.035928   -0.186403    0.574273
    4.300000    2.188902    0.905813    2.662520   -0.208066   -0.537297    0.409671
    4.400000    2.248271    1.315089    2.921084   -0.080638   -0.402649    0.298421
    4.500000    3.057318    2.499207    3.649538    0.596871    0.322089    0.934174
    4.600000    2.920136    2.651431    3.681548    0.791185    0.064949    0.827385
    4.700000    2.922283    2.152902    2.194024    0.170338   -0.498403   -0.161019
    4.800000    2.756195    1.849938    1.932844   -0.087634   -0.647836   -0.296279
    4.900000    2.538439    2.165601    1.888940   -0.130517   -0.786745   -0.457403
    5.000000    2.662765    2.748106    2.269118    0.089455   -1.330354   -0.511504
    5.100000    3.047563    2.955501    3.044858   -0.136624   -1.595035   -0.268790
    5.200000    3.371371    3.942501    3.881978   -0.074647   -2.152149   -0.318342
    5.300000    3.646428    5.277597    4.761381    0.076524   -2.417119   -0.321882
    5.400000    3.446074    5.279567    4.928001    0.138484   -2.798918   -0.525097
    5.500000    3.526796    5.309448    4.985517    0.109658   -3.099921   -0.688434
    5.600000    3.728429    5.733373    6.004235    0.336210   -3.612891   -0.639665
    5.700000    3.665516    5.621112    5.086054    0.204043   -2.912216   -0.846708
    5.800000    3.759620    4.562172    3.935261   -0.158365   -1.581821   -0.469527
    5.900000    3.365114    4.511925    4.060103    0.179497   -1.477185   -0.635315
    6.000000    3.003895    4.018702    3.512781    0.219441   -1.010680   -0.391163
    6.100000    3.041096    4.033236    3.394321    0.413406   -0.781636   -0.264841
    6.200000    3.011594    4.041745    3.320715    0.442521   -0.761825   -0.052230
    6.300000    2.562244    3.565273    3.258775    0.147698   -0.732387   -0.173527
    6.400000    2.526826    3.437965    3.225551   -0.082651   -0.505559    0.011315
    6.500000    2.478352    3.584580    3.629260   -0.175422   -0.619423    0.074723
    6.600000    2.265288    3.146969    3.039308   -0.079215   -0.161932    0.157810
    6.700000    1.866655    2.566095    2.574619    0.021126   -0.027105    0.225604
    6.800000    1.977951    2.701604    2.657690   -0.002094    0.183536    0.326461
    6.900000    2.030770    2.869470    2.528458   -0.078574   -0.004842    0.305794
    7.000000    2.236438    3.139123    2.558221    0.173448   -0.036288    0.389813
    7.100000    2.471795    3.467384    2.516388    0.433017    0.245521    0.223570
    7.200000    2.375286    2.898891    2.561023    0.182622    0.171921    0.133794
    7.300000    2.869338    2.956888    2.746420    0.223926    0.196407    0.237799
    7.400000    3.010004    2.898733    2.575526    0.293802    0.254423    0.224524
    7.500000    3.063162    2.933701    3.258626    0.194120    0.341871    0.482976
    7.600000    3.015752    3.018852    2.718421    0.249424    0.353303    0.374135
    7.700000    3.351415    3.185298    2.895278    0.180022    0.465336    0.273152
    7.800000    3.592201    3.457024    2.892807    0.246369    0.416631    0.206965
    7.900000    3.886331    3.741779    3.034548    0.198316    0.438839   -0.019761
    8.000000    3.758696    3.757683    3.071402    0.176937    0.348635    0.103914
    8.100000    3.826532    3.663118    3.542998   -0.020157    0.480964    0.083103
    8.200000    3.900192    3.707121    3.535075    0.038277    0.459432    0.113262
    8.300000    3.888106    3.986630    3.629751   -0.087424    0.512633    0.178889
    8.400000    3.945277    4.087253    3.507957   -0.040851    0.655467    0.199289
    8.500000    4.000023    4.117206    3.657839    0.009861    0.645375    0.213705
    8.600000    3.902436    4.100492    3.627240    0.052387    0.576960    0.357575
    8.700000    3.938281    3.692664    3.354433    0.037565    0.396016    0.219258
    8.800000    3.988017    3.736149    3.271307    0.485924    0.475945    0.343669
    8.900000    4.094212    3.739064    3.339944    0.313330    0.370722    0.214332
    9.000000    4.074952    3.571376    3.124961    0.194771    0.326588    0.173350
    9.100000    3.727818    3.308394    3.464413    0.012390    0.358847    0.095238
    9.200000    3.862983    3.414505    3.388029   -0.061664    0.195963    0.155825
    9.300000    3.888336    3.391413    3.423351   -0.023779    0.174294    0.192236
    9.400000    3.830664    3.496767    3.747502   -0.101511    0.168859    0.149574
    9.500000    3.664083    3.144730    3.430785   -0.024903    0.148568    0.262853
    9.600000    3.776317    3.346013    3.786821    0.095960    0.299169    0.409029
    9.700000    3.781188    3.229803    3.591944   -0.067671    0.205226    0.245025
    9.800000    3.778387    3.240690    3.672413   -0.032074    0.142674    0.160457
    9.900000    3.572877    3.162901    4.042355   -0.053523   -0.057393    0.155829
   10.000000    3.610563    3.206847    3.986319    0.034829    0.131089    0.244169
   10.100000    3.781244    3.277631    3.946463   -0.026987    0.137194    0.072532
   10.200000    3.634200    3.303097    3.758313   -0.037757    0.184742    0.168153
   10.300000    3.531894    3.394540    3.843203   -0.034576    0.377802    0.188863
   10.400000    3.300884    3.345085    3.965098   -0.119981    0.402377    0.057055
   10.500000    3.252619    3.289554    3.920102    0.035591    0.364556    0.092549
   10.600000    3.473034    3.282655    3.905044    0.107924    0.355783   -0.014720
   10.700000    3.446198    3.188695    4.001877    0.098235    0.356663    0.064368
   10.800000    3.286765    3.070623    3.958155   -0.006085    0.267267    0.114656
   10.900000    3.471006    3.227552    3.759421    0.047998   -0.015897   -0.037212
   11.000000    3.539992    3.253922    3.615728    0.104162   -0.026287   -0.048184
   11.100000    3.879177    3.474720    3.848682   -0.022615    0.085274   -0.100520
   11.200000    3.822410    3.263069    3.699950   -0.083448    0.067812   -0.157037
   11.300000    3.672076    3.254678    3.600800   -0.055527    0.138002   -0.028283
   11.400000    3.515939    3.215030    3.597409   -0.045143    0.248108   -0.012541
   11.500000    3.393073    3.059432    3.296123   -0.019550    0.209055   -0.063324
   11.600000    3.514516    3.083443    3.209363   -0.014109    0.216432   -0.085403
   11.700000    3.340882    2.980722    3.072912   -0.045491    0.259036   -0.141691
   11.800000    3.410281    3.011220    3.115288   -0.048780    0.252450   -0.174772
   11.900000    3.442973    2.929679    3.155034   -0.053587    0.269229   -0.275962
   12.000000    3.602444    3.016536    3.051763   -0.035341    0.242558   -0.207046
   12.500000    3.126413    3.037594    2.747126   -0.090206    0.171408   -0.223540
   13.000000    2.941522    2.852701    2.485078    0.020805    0.077964   -0.180014
   13.500000    2.457558    2.554848    2.397241   -0.084474    0.027751   -0.205664
   14.000000    2.149411    2.200022    2.056982   -0.068680    0.056720   -0.095119
   14.500000    2.046712    1.928655    1.812572   -0.048280    0.100940   -0.073611
   15.000000    1.789806    1.770754    1.721296    0.003866    0.051913    0.012667
   15.500000    1.543004    1.528024    1.490279    0.057892    0.045676    0.018337
   16.000000    1.313649    1.301823    1.333663   -0.031937    0.035230    0.057445
   16.500000    1.279970    1.242683    1.218791   -0.005894    0.024017   -0.021227
   17.000000    1.185348    1.120074    1.104051    0.035103    0.037895    0.000789
   17.500000    1.071439    1.068989    1.047007   -0.003345    0.043774   -0.012511
   18.000000    0.992147    0.982085    0.940670   -0.007427    0.042954   -0.015069
   18.500000    0.976493    0.988160    0.914035   -0.038695    0.036450   -0.028644
   19.000000    0.936188    0.940832    0.878031   -0.098111    0.037825   -0.051196
   19.500000    0.842700    0.876320    0.817285   -0.067136    0.046399   -0.034746
   20.000000    0.760914    0.790164    0.834884   -0.024078    0.010571    0.010293
   20.500000    0.694046    0.750931    0.667891   -0.040924    0.031765   -0.019492
   21.000000    0.681139    0.670711    0.657870   -0.015817    0.025579   -0.002132
   21.500000    0.660899    0.640931    0.643338   -0.000783    0.032821    0.006037
   22.000000    0.664337    0.615701    0.613415    0.014477    0.040773    0.002730
   22.500000    0.619350    0.572180    0.596618   -0.001974    0.025613    0.004540
   23.000000    0.601860    0.514866    0.572142   -0.029625    0.023774    0.004405
   23.500000    0.518160    0.471504    0.512067   -0.020204    0.040035   -0.003072
```

Every transition under 30 eV was moved up by the 1.345 eV that brings the gap to HSE06's, with its dipole kept, and ε₁ was found again. That takes the mean static permittivity from 4.29 to 3.78, with principal values from 3.55 to 3.97.

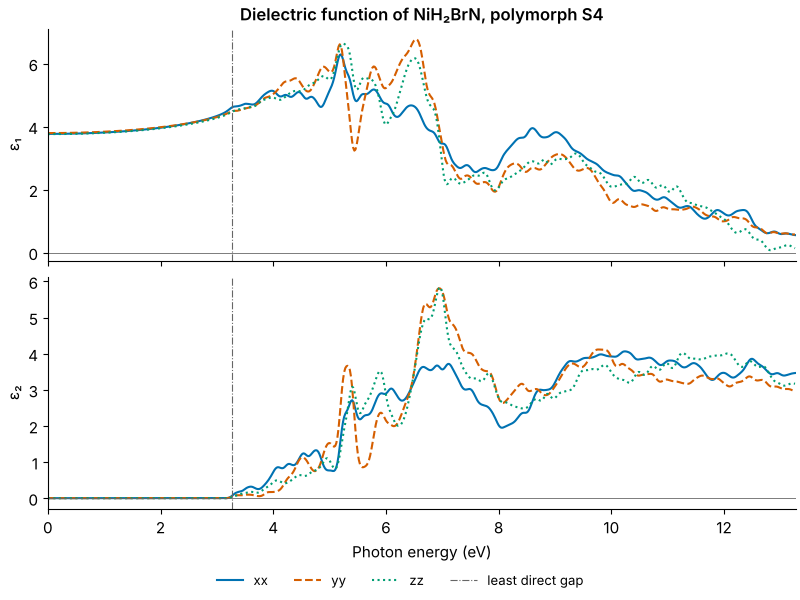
The real (top) and imaginary (bottom) diagonal parts of the dielectric tensor from independent transitions in r²SCAN+rVV10+U, moved up by 1.35 eV to HSE06's gap, smoothed by 0.05 eV.

The table gives the tensor that results, in the axes above, each value as a mean over 0.02 eV. The complex index is n + ik = √ε, the absorption coefficient is α = 4πk/λ, and the reflectance face on is |(√ε − 1)/(√ε + 1)|². In the table n, k and α are those of the mean of the tensor's diagonal, and R is the mean over its three principal polarisations.

| Energy (eV) | ε₁ xx | ε₁ yy | ε₁ zz | ε₁ xy | ε₁ xz | ε₁ yz | ε₂ xx | ε₂ yy | ε₂ zz | ε₂ xy | ε₂ xz | ε₂ yz | n | k | α (1/µm) | R (%) |
| --- | --- | --- | --- | --- | --- | --- | --- | --- | --- | --- | --- | --- | --- | --- | --- | --- |
| 0.0 | 3.77 | 3.79 | 3.76 | 0.13 | 0.04 | -0.16 | 0.00 | 0.00 | 0.00 | 0.00 | 0.00 | 0.00 | 1.943 | 0.000 | 0.00 | 10.3 |
| 0.5 | 3.78 | 3.81 | 3.77 | 0.14 | 0.04 | -0.16 | 0.00 | 0.00 | 0.00 | 0.00 | 0.00 | 0.00 | 1.946 | 0.000 | 0.00 | 10.3 |
| 1.0 | 3.81 | 3.84 | 3.80 | 0.14 | 0.04 | -0.17 | 0.00 | 0.00 | 0.00 | 0.00 | 0.00 | 0.00 | 1.954 | 0.000 | 0.00 | 10.4 |
| 1.5 | 3.87 | 3.89 | 3.86 | 0.15 | 0.04 | -0.18 | 0.00 | 0.00 | 0.00 | 0.00 | 0.00 | 0.00 | 1.969 | 0.000 | 0.00 | 10.6 |
| 2.0 | 3.96 | 3.98 | 3.95 | 0.15 | 0.05 | -0.19 | 0.00 | 0.00 | 0.00 | 0.00 | 0.00 | 0.00 | 1.991 | 0.000 | 0.00 | 11.0 |
| 2.3 | 4.04 | 4.05 | 4.02 | 0.16 | 0.05 | -0.20 | 0.00 | 0.00 | 0.00 | 0.00 | 0.00 | 0.00 | 2.009 | 0.000 | 0.00 | 11.2 |
| 2.4 | 4.07 | 4.08 | 4.04 | 0.17 | 0.05 | -0.20 | 0.00 | 0.00 | 0.00 | 0.00 | 0.00 | 0.00 | 2.016 | 0.000 | 0.00 | 11.3 |
| 2.5 | 4.10 | 4.11 | 4.07 | 0.17 | 0.05 | -0.21 | 0.00 | 0.00 | 0.00 | 0.00 | 0.00 | 0.00 | 2.024 | 0.000 | 0.00 | 11.5 |
| 2.6 | 4.14 | 4.14 | 4.11 | 0.17 | 0.05 | -0.21 | 0.00 | 0.00 | 0.00 | 0.00 | 0.00 | 0.00 | 2.032 | 0.000 | 0.00 | 11.6 |
| 2.7 | 4.18 | 4.17 | 4.14 | 0.18 | 0.06 | -0.22 | 0.00 | 0.00 | 0.00 | 0.00 | 0.00 | 0.00 | 2.041 | 0.000 | 0.00 | 11.7 |
| 2.8 | 4.23 | 4.21 | 4.18 | 0.18 | 0.06 | -0.22 | 0.00 | 0.00 | 0.00 | 0.00 | 0.00 | 0.00 | 2.051 | 0.000 | 0.00 | 11.9 |
| 2.9 | 4.28 | 4.25 | 4.22 | 0.18 | 0.06 | -0.23 | 0.00 | 0.00 | 0.00 | 0.00 | 0.00 | 0.00 | 2.062 | 0.000 | 0.00 | 12.0 |
| 3.0 | 4.34 | 4.30 | 4.27 | 0.19 | 0.06 | -0.24 | 0.00 | 0.00 | 0.00 | 0.00 | 0.00 | 0.00 | 2.075 | 0.000 | 0.00 | 12.2 |
| 3.1 | 4.41 | 4.36 | 4.33 | 0.19 | 0.07 | -0.25 | 0.00 | 0.00 | 0.00 | 0.00 | 0.00 | 0.00 | 2.089 | 0.000 | 0.00 | 12.4 |
| 3.2 | 4.51 | 4.43 | 4.40 | 0.18 | 0.08 | -0.27 | 0.00 | 0.00 | 0.00 | 0.00 | 0.00 | 0.00 | 2.108 | 0.000 | 0.00 | 12.7 |
| 3.3 | 4.74 | 4.56 | 4.52 | 0.16 | 0.09 | -0.31 | 0.17 | 0.12 | 0.07 | -0.08 | 0.03 | -0.06 | 2.146 | 0.028 | 0.93 | 13.3 |
| 3.4 | 4.73 | 4.54 | 4.61 | 0.18 | 0.12 | -0.30 | 0.31 | 0.07 | 0.13 | -0.04 | 0.03 | -0.05 | 2.152 | 0.040 | 1.37 | 13.4 |
| 3.5 | 4.86 | 4.60 | 4.61 | 0.18 | 0.13 | -0.28 | 0.33 | 0.12 | 0.15 | -0.15 | 0.09 | -0.06 | 2.165 | 0.046 | 1.62 | 13.6 |
| 3.6 | 4.81 | 4.64 | 4.67 | 0.27 | 0.10 | -0.28 | 0.43 | 0.13 | 0.21 | -0.15 | 0.18 | -0.07 | 2.170 | 0.059 | 2.15 | 13.7 |
| 3.7 | 4.74 | 4.69 | 4.68 | 0.37 | -0.05 | -0.28 | 0.26 | 0.07 | 0.15 | -0.07 | 0.11 | -0.03 | 2.169 | 0.036 | 1.36 | 13.6 |
| 3.8 | 4.98 | 4.84 | 4.87 | 0.41 | -0.14 | -0.34 | 0.27 | 0.04 | 0.20 | -0.03 | 0.02 | -0.04 | 2.213 | 0.038 | 1.47 | 14.2 |
| 3.9 | 5.11 | 4.93 | 4.88 | 0.53 | -0.20 | -0.37 | 0.42 | 0.20 | 0.27 | -0.03 | -0.09 | -0.07 | 2.231 | 0.067 | 2.65 | 14.5 |
| 4.0 | 5.20 | 5.05 | 4.98 | 0.50 | -0.06 | -0.37 | 0.72 | 0.15 | 0.45 | 0.09 | -0.28 | -0.15 | 2.255 | 0.098 | 3.96 | 14.9 |
| 4.1 | 4.92 | 5.20 | 4.84 | 0.50 | 0.17 | -0.28 | 0.86 | 0.18 | 0.51 | 0.10 | -0.27 | -0.15 | 2.236 | 0.115 | 4.80 | 14.7 |
| 4.2 | 5.06 | 5.46 | 4.93 | 0.56 | 0.27 | -0.33 | 0.73 | 0.40 | 0.37 | 0.27 | -0.13 | -0.13 | 2.273 | 0.110 | 4.69 | 15.2 |
| 4.3 | 4.90 | 5.43 | 5.09 | 0.25 | 0.30 | -0.31 | 0.89 | 0.59 | 0.43 | 0.29 | -0.10 | -0.22 | 2.271 | 0.140 | 6.09 | 15.2 |
| 4.4 | 5.11 | 5.61 | 5.18 | 0.32 | 0.31 | -0.25 | 0.87 | 0.85 | 0.60 | 0.17 | 0.04 | -0.32 | 2.309 | 0.167 | 7.47 | 15.8 |
| 4.5 | 5.15 | 5.32 | 5.09 | 0.38 | 0.33 | -0.07 | 1.23 | 1.18 | 0.61 | 0.15 | -0.07 | -0.30 | 2.288 | 0.219 | 10.01 | 15.7 |
| 4.6 | 4.80 | 5.10 | 5.29 | 0.49 | 0.36 | 0.00 | 1.08 | 1.00 | 0.59 | 0.24 | 0.08 | -0.12 | 2.258 | 0.197 | 9.20 | 15.2 |
| 4.7 | 5.00 | 5.24 | 5.38 | 0.46 | 0.43 | 0.02 | 1.42 | 0.74 | 0.84 | 0.22 | -0.01 | -0.14 | 2.292 | 0.218 | 10.37 | 15.7 |
| 4.8 | 4.75 | 5.66 | 5.54 | 0.52 | 0.47 | -0.06 | 1.54 | 0.79 | 0.82 | 0.34 | 0.25 | 0.09 | 2.317 | 0.227 | 11.02 | 16.1 |
| 4.9 | 4.71 | 6.03 | 5.76 | 0.57 | 0.47 | -0.10 | 0.80 | 1.39 | 0.91 | 0.36 | 0.24 | 0.00 | 2.356 | 0.220 | 10.91 | 16.5 |
| 5.0 | 5.20 | 5.77 | 5.46 | 0.73 | 0.44 | 0.08 | 0.82 | 1.72 | 1.12 | 0.49 | 0.41 | 0.09 | 2.355 | 0.259 | 13.13 | 16.7 |
| 5.1 | 5.56 | 5.90 | 5.83 | 0.76 | 0.42 | 0.11 | 0.67 | 1.32 | 0.69 | 0.57 | 0.43 | 0.41 | 2.408 | 0.185 | 9.57 | 17.3 |
| 5.2 | 6.65 | 7.27 | 6.81 | 1.31 | 0.63 | 0.07 | 1.67 | 2.52 | 1.28 | 1.26 | 0.85 | 0.63 | 2.651 | 0.344 | 18.11 | 21.1 |
| 5.3 | 5.50 | 5.07 | 6.50 | -0.16 | -0.37 | -0.87 | 2.17 | 3.25 | 2.04 | 1.80 | 0.99 | 0.88 | 2.440 | 0.510 | 27.41 | 20.6 |
| 5.4 | 5.17 | 3.03 | 5.78 | -1.45 | -0.48 | -1.15 | 3.36 | 3.79 | 3.91 | 1.99 | 0.30 | 1.29 | 2.302 | 0.801 | 43.84 | 22.9 |
| 5.5 | 4.78 | 3.62 | 5.02 | -1.22 | -0.26 | -1.62 | 2.13 | 0.97 | 2.33 | 0.23 | 0.64 | 0.15 | 2.156 | 0.419 | 23.36 | 15.2 |
| 5.6 | 5.15 | 4.80 | 5.80 | -0.74 | -0.40 | -1.31 | 2.40 | 0.89 | 2.61 | -0.12 | 0.52 | -0.50 | 2.330 | 0.422 | 23.93 | 17.0 |
| 5.7 | 5.05 | 5.56 | 5.60 | -0.17 | -0.39 | -0.92 | 2.33 | 0.89 | 2.71 | -0.27 | 0.22 | -0.41 | 2.362 | 0.418 | 24.14 | 17.7 |
| 5.8 | 5.24 | 6.12 | 5.43 | 0.25 | -0.04 | -0.59 | 2.55 | 1.87 | 3.06 | 0.14 | 0.53 | -0.24 | 2.421 | 0.515 | 30.29 | 19.2 |
| 5.9 | 4.96 | 5.57 | 4.84 | -0.08 | -0.73 | -1.16 | 2.94 | 2.42 | 3.66 | 0.76 | 1.03 | 0.48 | 2.352 | 0.638 | 38.17 | 20.2 |
| 6.0 | 4.78 | 5.20 | 3.75 | -0.73 | -1.33 | -1.63 | 2.74 | 1.92 | 2.67 | 0.15 | -0.22 | -0.57 | 2.209 | 0.553 | 33.62 | 16.8 |
| 6.1 | 4.50 | 5.30 | 4.24 | -0.58 | -0.82 | -1.52 | 3.27 | 2.03 | 2.50 | 0.03 | -0.24 | -0.53 | 2.241 | 0.580 | 35.88 | 17.1 |
| 6.2 | 4.23 | 5.79 | 4.76 | -0.26 | -0.69 | -1.57 | 2.95 | 2.05 | 1.99 | -0.20 | -0.34 | -0.72 | 2.278 | 0.512 | 32.16 | 16.9 |
| 6.3 | 4.44 | 6.20 | 5.42 | -0.07 | -0.48 | -1.80 | 2.76 | 2.40 | 2.14 | -0.04 | -0.43 | -0.98 | 2.370 | 0.513 | 32.75 | 17.9 |
| 6.4 | 4.66 | 6.34 | 6.03 | -0.22 | -0.26 | -1.74 | 2.87 | 2.78 | 2.62 | -0.04 | -0.36 | -1.39 | 2.448 | 0.562 | 36.48 | 19.3 |
| 6.5 | 4.66 | 6.79 | 6.20 | -0.04 | -0.31 | -1.72 | 3.21 | 3.42 | 3.41 | -0.09 | -0.36 | -1.87 | 2.515 | 0.666 | 43.86 | 20.8 |
| 6.6 | 4.43 | 6.72 | 5.94 | 0.10 | -0.28 | -1.32 | 3.61 | 4.60 | 4.52 | -0.02 | -0.20 | -2.45 | 2.530 | 0.839 | 56.10 | 22.5 |
| 6.7 | 3.91 | 5.27 | 5.01 | 0.03 | -0.40 | -0.94 | 3.66 | 5.57 | 5.14 | 0.08 | -0.34 | -2.61 | 2.394 | 1.000 | 67.93 | 22.6 |
| 6.8 | 3.78 | 4.91 | 4.61 | 0.14 | -0.43 | -0.58 | 3.46 | 5.16 | 4.87 | 0.03 | -0.54 | -2.90 | 2.318 | 0.970 | 66.83 | 21.6 |
| 6.9 | 3.68 | 4.49 | 4.40 | 0.18 | -0.19 | -0.04 | 3.83 | 5.99 | 5.64 | 0.35 | -0.72 | -3.58 | 2.327 | 1.107 | 77.40 | 23.5 |
| 7.0 | 3.42 | 3.59 | 2.71 | -0.10 | 0.03 | 1.31 | 3.34 | 5.73 | 5.96 | 0.40 | -0.82 | -3.42 | 2.145 | 1.167 | 82.82 | 23.7 |
| 7.1 | 3.32 | 2.67 | 2.14 | -0.19 | 0.32 | 2.02 | 3.88 | 4.90 | 4.32 | -0.23 | -0.53 | -1.97 | 1.982 | 1.102 | 79.30 | 23.5 |
| 7.2 | 2.81 | 2.61 | 2.37 | 0.13 | 0.20 | 1.77 | 3.52 | 4.96 | 4.22 | 0.17 | -0.54 | -1.76 | 1.944 | 1.088 | 79.43 | 22.4 |
| 7.3 | 2.58 | 2.22 | 2.09 | 0.00 | 0.54 | 1.93 | 3.27 | 4.59 | 3.98 | 0.41 | -0.56 | -1.46 | 1.852 | 1.066 | 78.84 | 22.0 |
| 7.4 | 2.80 | 2.48 | 2.27 | -0.01 | 0.53 | 1.70 | 2.95 | 4.04 | 3.60 | 0.40 | -0.30 | -0.93 | 1.851 | 0.953 | 71.50 | 20.0 |
| 7.5 | 2.77 | 2.44 | 2.42 | -0.17 | 0.54 | 1.43 | 3.15 | 4.02 | 3.28 | 0.34 | -0.17 | -0.67 | 1.851 | 0.941 | 71.55 | 19.4 |
| 7.6 | 2.50 | 2.16 | 2.48 | -0.43 | 0.41 | 1.41 | 2.76 | 3.86 | 3.38 | 0.31 | -0.18 | -0.89 | 1.799 | 0.927 | 71.40 | 18.9 |
| 7.7 | 2.68 | 2.29 | 2.47 | -0.42 | 0.56 | 1.52 | 2.61 | 3.64 | 3.13 | -0.03 | -0.12 | -0.46 | 1.799 | 0.869 | 67.82 | 18.2 |
| 7.8 | 2.71 | 2.31 | 2.57 | -0.27 | 0.49 | 1.38 | 2.58 | 3.51 | 3.48 | -0.18 | 0.06 | -0.61 | 1.816 | 0.877 | 69.36 | 17.9 |
| 7.9 | 2.64 | 1.93 | 1.93 | -0.06 | 0.46 | 1.64 | 2.35 | 3.29 | 3.19 | -0.13 | 0.13 | -0.25 | 1.706 | 0.863 | 69.06 | 17.8 |
| 8.0 | 2.72 | 2.00 | 2.00 | 0.03 | 0.42 | 1.45 | 1.94 | 2.66 | 2.70 | -0.05 | 0.23 | -0.09 | 1.666 | 0.730 | 59.19 | 14.9 |
| 8.1 | 3.15 | 2.55 | 2.35 | -0.02 | 0.39 | 1.33 | 2.00 | 2.61 | 2.68 | 0.02 | 0.24 | 0.12 | 1.776 | 0.685 | 56.22 | 14.3 |
| 8.2 | 3.35 | 2.76 | 2.36 | 0.00 | 0.27 | 0.99 | 2.08 | 2.84 | 2.64 | -0.06 | 0.35 | 0.16 | 1.817 | 0.693 | 57.61 | 14.2 |
| 8.3 | 3.55 | 2.85 | 2.49 | 0.26 | 0.21 | 1.06 | 2.11 | 2.98 | 2.52 | -0.03 | 0.35 | -0.08 | 1.853 | 0.685 | 57.63 | 14.7 |
| 8.4 | 3.67 | 2.74 | 2.63 | 0.17 | 0.04 | 1.14 | 2.38 | 3.16 | 2.47 | 0.33 | 0.28 | 0.04 | 1.876 | 0.712 | 60.60 | 15.3 |
| 8.5 | 3.69 | 2.47 | 2.81 | -0.08 | 0.08 | 1.00 | 2.27 | 2.88 | 2.45 | 0.25 | 0.17 | 0.13 | 1.858 | 0.681 | 58.64 | 14.6 |
| 8.6 | 4.02 | 2.69 | 2.90 | -0.02 | 0.18 | 0.99 | 2.72 | 3.01 | 2.69 | 0.19 | 0.20 | 0.17 | 1.932 | 0.727 | 63.34 | 15.8 |
| 8.7 | 3.77 | 2.61 | 2.75 | 0.00 | 0.13 | 0.93 | 3.09 | 3.13 | 2.86 | 0.24 | 0.25 | 0.28 | 1.916 | 0.790 | 69.67 | 16.4 |
| 8.8 | 3.66 | 2.75 | 3.11 | -0.14 | 0.20 | 0.93 | 2.94 | 2.79 | 2.65 | 0.25 | 0.27 | 0.25 | 1.923 | 0.726 | 64.75 | 15.4 |
| 8.9 | 3.67 | 2.97 | 2.71 | -0.08 | 0.01 | 0.85 | 2.99 | 2.83 | 2.88 | 0.19 | 0.39 | 0.27 | 1.920 | 0.756 | 68.19 | 15.8 |
| 9.0 | 3.87 | 3.10 | 3.00 | -0.14 | -0.07 | 0.85 | 3.18 | 3.09 | 2.69 | 0.23 | 0.31 | 0.42 | 1.974 | 0.757 | 69.07 | 16.2 |
| 9.1 | 3.77 | 3.17 | 2.96 | -0.11 | -0.13 | 0.69 | 3.52 | 3.37 | 2.98 | 0.21 | 0.25 | 0.48 | 1.995 | 0.825 | 76.09 | 17.3 |
| 9.2 | 3.63 | 3.05 | 3.01 | -0.20 | -0.17 | 0.65 | 3.71 | 3.64 | 2.98 | 0.21 | 0.07 | 0.40 | 1.994 | 0.863 | 80.50 | 17.9 |
| 9.3 | 3.28 | 2.81 | 3.08 | -0.23 | 0.06 | 0.56 | 3.78 | 3.74 | 2.95 | 0.27 | 0.13 | 0.43 | 1.962 | 0.889 | 83.80 | 17.9 |
| 9.4 | 3.21 | 2.58 | 3.20 | -0.35 | -0.02 | 0.64 | 3.78 | 3.65 | 3.32 | 0.06 | 0.10 | 0.38 | 1.958 | 0.915 | 87.22 | 18.4 |
| 9.5 | 3.10 | 2.67 | 2.87 | -0.20 | 0.05 | 0.55 | 3.89 | 3.60 | 3.60 | 0.06 | 0.07 | 0.53 | 1.945 | 0.950 | 91.47 | 18.7 |
| 9.6 | 2.92 | 2.70 | 2.73 | -0.23 | 0.09 | 0.54 | 3.87 | 3.84 | 3.52 | -0.02 | 0.13 | 0.44 | 1.930 | 0.970 | 94.41 | 19.0 |
| 9.7 | 2.83 | 2.45 | 2.51 | -0.10 | 0.06 | 0.54 | 3.88 | 4.12 | 3.53 | -0.06 | 0.19 | 0.59 | 1.902 | 1.010 | 99.31 | 19.4 |
| 9.8 | 2.71 | 2.13 | 2.57 | -0.05 | 0.04 | 0.32 | 4.01 | 4.10 | 3.63 | 0.03 | 0.25 | 0.69 | 1.884 | 1.039 | 103.16 | 19.7 |
| 9.9 | 2.55 | 1.95 | 2.29 | -0.03 | 0.08 | 0.20 | 3.95 | 4.16 | 3.78 | 0.04 | 0.28 | 0.61 | 1.847 | 1.073 | 107.65 | 20.1 |
| 10.0 | 2.50 | 1.51 | 2.06 | -0.02 | -0.11 | 0.06 | 3.93 | 3.92 | 3.48 | 0.03 | 0.28 | 0.47 | 1.776 | 1.063 | 107.76 | 19.6 |
| 10.1 | 2.45 | 1.72 | 2.14 | 0.20 | -0.01 | 0.18 | 3.87 | 3.52 | 3.34 | 0.15 | 0.20 | 0.34 | 1.768 | 1.012 | 103.56 | 18.6 |
| 10.2 | 2.34 | 1.61 | 2.21 | -0.21 | -0.15 | 0.06 | 4.07 | 3.74 | 3.25 | 0.42 | 0.28 | 0.41 | 1.772 | 1.041 | 107.61 | 19.1 |
| 10.3 | 2.13 | 1.50 | 2.16 | -0.31 | -0.16 | 0.10 | 4.02 | 3.56 | 3.14 | 0.22 | 0.17 | 0.28 | 1.730 | 1.032 | 107.74 | 18.8 |
| 10.4 | 1.86 | 1.37 | 2.47 | -0.38 | -0.14 | 0.10 | 3.89 | 3.50 | 3.33 | 0.09 | 0.09 | 0.35 | 1.725 | 1.037 | 109.26 | 19.0 |
| 10.5 | 2.00 | 1.54 | 2.16 | -0.30 | -0.04 | -0.01 | 3.88 | 3.40 | 3.61 | -0.03 | 0.11 | 0.26 | 1.732 | 1.048 | 111.51 | 19.1 |
| 10.6 | 1.94 | 1.49 | 2.28 | -0.22 | -0.03 | 0.08 | 3.85 | 3.45 | 3.36 | -0.02 | 0.20 | 0.16 | 1.722 | 1.031 | 110.79 | 18.8 |
| 10.7 | 1.79 | 1.50 | 2.33 | -0.20 | -0.09 | 0.11 | 3.93 | 3.46 | 3.72 | -0.05 | 0.22 | 0.18 | 1.735 | 1.068 | 115.77 | 19.6 |
| 10.8 | 1.66 | 1.25 | 1.98 | -0.08 | -0.01 | 0.13 | 3.78 | 3.30 | 3.58 | -0.07 | 0.22 | 0.14 | 1.664 | 1.067 | 116.80 | 19.3 |
| 10.9 | 1.78 | 1.49 | 2.23 | -0.08 | -0.06 | 0.20 | 3.62 | 3.21 | 3.57 | 0.11 | 0.36 | 0.30 | 1.696 | 1.022 | 112.89 | 18.4 |
| 11.0 | 1.68 | 1.38 | 1.91 | -0.25 | -0.29 | 0.07 | 3.85 | 3.30 | 3.83 | 0.04 | 0.30 | 0.21 | 1.685 | 1.086 | 121.12 | 19.7 |
| 11.1 | 1.55 | 1.38 | 2.04 | -0.15 | -0.27 | 0.01 | 3.83 | 3.23 | 3.48 | -0.05 | 0.20 | 0.24 | 1.665 | 1.055 | 118.66 | 19.0 |
| 11.2 | 1.40 | 1.33 | 2.10 | -0.14 | -0.23 | 0.01 | 3.73 | 3.22 | 4.04 | -0.05 | 0.11 | 0.06 | 1.675 | 1.094 | 124.20 | 19.9 |
| 11.3 | 1.48 | 1.37 | 1.69 | -0.08 | -0.19 | 0.26 | 3.61 | 3.17 | 4.03 | 0.01 | 0.15 | 0.02 | 1.647 | 1.094 | 125.35 | 19.7 |
| 11.4 | 1.51 | 1.46 | 1.61 | -0.15 | -0.32 | 0.25 | 3.71 | 3.11 | 3.74 | -0.02 | 0.11 | 0.13 | 1.638 | 1.076 | 124.27 | 19.4 |
| 11.5 | 1.26 | 1.41 | 1.49 | -0.11 | -0.20 | 0.30 | 3.76 | 3.34 | 3.86 | -0.04 | 0.15 | 0.19 | 1.626 | 1.123 | 130.85 | 20.3 |
| 11.6 | 1.11 | 1.32 | 1.46 | -0.12 | -0.26 | 0.35 | 3.62 | 3.45 | 3.83 | 0.01 | 0.20 | 0.31 | 1.606 | 1.132 | 133.09 | 20.5 |
| 11.7 | 1.09 | 1.17 | 1.45 | -0.12 | -0.33 | 0.19 | 3.35 | 3.32 | 3.90 | -0.12 | 0.09 | 0.40 | 1.576 | 1.118 | 132.56 | 20.1 |
| 11.8 | 1.26 | 1.15 | 1.29 | 0.05 | -0.27 | 0.11 | 3.23 | 3.27 | 3.92 | -0.05 | 0.06 | 0.37 | 1.569 | 1.107 | 132.45 | 19.8 |
| 11.9 | 1.38 | 1.02 | 1.14 | -0.01 | -0.30 | 0.03 | 3.46 | 3.39 | 4.02 | 0.09 | -0.02 | 0.35 | 1.579 | 1.147 | 138.35 | 20.7 |
| 12.0 | 1.24 | 1.02 | 1.10 | -0.09 | -0.19 | -0.03 | 3.51 | 3.16 | 3.98 | 0.10 | -0.04 | 0.40 | 1.556 | 1.141 | 138.72 | 20.5 |
| 12.1 | 1.14 | 1.05 | 0.83 | -0.15 | -0.24 | -0.12 | 3.38 | 3.02 | 4.04 | 0.01 | 0.06 | 0.25 | 1.522 | 1.144 | 140.24 | 20.5 |
| 12.2 | 1.31 | 1.12 | 0.57 | -0.09 | -0.34 | -0.23 | 3.31 | 3.22 | 3.77 | 0.04 | 0.04 | 0.10 | 1.512 | 1.135 | 140.32 | 20.6 |
| 12.3 | 1.34 | 1.08 | 0.66 | -0.10 | -0.29 | -0.01 | 3.45 | 3.20 | 3.55 | 0.07 | -0.06 | -0.07 | 1.514 | 1.123 | 140.04 | 20.3 |
| 12.4 | 1.38 | 1.10 | 0.79 | -0.22 | -0.29 | 0.13 | 3.68 | 3.34 | 3.76 | 0.05 | -0.05 | 0.07 | 1.557 | 1.154 | 145.06 | 21.0 |
| 12.5 | 1.01 | 0.80 | 0.47 | -0.19 | -0.25 | 0.11 | 3.92 | 3.34 | 3.80 | -0.09 | -0.15 | 0.17 | 1.504 | 1.226 | 155.30 | 22.7 |
| 12.6 | 0.80 | 0.84 | 0.43 | -0.08 | -0.16 | 0.16 | 3.72 | 3.26 | 3.59 | -0.11 | -0.03 | 0.09 | 1.463 | 1.205 | 153.86 | 22.2 |
| 12.7 | 0.64 | 0.70 | 0.31 | -0.08 | -0.22 | 0.18 | 3.67 | 3.33 | 3.74 | -0.03 | -0.01 | 0.20 | 1.445 | 1.239 | 159.53 | 23.1 |
| 12.8 | 0.60 | 0.59 | 0.05 | -0.09 | -0.28 | 0.09 | 3.45 | 3.07 | 3.49 | -0.02 | -0.06 | 0.23 | 1.374 | 1.215 | 157.58 | 22.8 |
| 12.9 | 0.73 | 0.68 | 0.16 | -0.09 | -0.28 | 0.09 | 3.44 | 3.12 | 3.20 | 0.00 | -0.09 | 0.24 | 1.381 | 1.177 | 153.94 | 21.9 |
| 13.0 | 0.53 | 0.57 | 0.12 | -0.12 | -0.31 | 0.09 | 3.42 | 3.06 | 3.17 | -0.02 | -0.12 | 0.23 | 1.351 | 1.190 | 156.85 | 22.4 |
| 13.1 | 0.62 | 0.63 | 0.24 | -0.10 | -0.29 | 0.05 | 3.41 | 3.06 | 3.12 | -0.04 | -0.18 | 0.27 | 1.365 | 1.171 | 155.44 | 21.7 |
| 13.2 | 0.57 | 0.55 | 0.19 | -0.09 | -0.28 | 0.03 | 3.47 | 3.03 | 3.24 | -0.04 | -0.23 | 0.26 | 1.363 | 1.192 | 159.44 | 22.3 |
| 13.5 | 0.22 | 0.53 | 0.09 | -0.12 | -0.19 | -0.01 | 3.33 | 3.04 | 3.06 | 0.01 | -0.25 | 0.24 | 1.312 | 1.199 | 164.07 | 22.7 |
| 14.0 | -0.04 | 0.22 | -0.19 | -0.04 | -0.02 | -0.05 | 3.11 | 3.00 | 2.60 | -0.16 | -0.20 | 0.08 | 1.204 | 1.205 | 171.04 | 23.8 |
| 14.5 | -0.40 | -0.09 | -0.10 | -0.15 | -0.09 | -0.07 | 2.77 | 2.78 | 2.60 | -0.10 | -0.26 | 0.05 | 1.124 | 1.209 | 177.63 | 24.8 |
| 15.0 | -0.36 | -0.27 | -0.27 | -0.07 | 0.12 | -0.03 | 2.34 | 2.44 | 2.24 | -0.06 | -0.17 | -0.02 | 1.014 | 1.153 | 175.36 | 24.7 |
| 15.5 | -0.33 | -0.31 | -0.33 | 0.04 | 0.10 | 0.06 | 2.02 | 2.07 | 1.95 | -0.05 | -0.04 | 0.12 | 0.927 | 1.087 | 170.81 | 24.3 |
| 16.0 | -0.39 | -0.38 | -0.26 | 0.05 | 0.13 | 0.02 | 2.02 | 1.88 | 1.84 | -0.02 | -0.04 | 0.13 | 0.895 | 1.070 | 173.51 | 24.4 |
| 16.5 | -0.52 | -0.41 | -0.33 | 0.00 | 0.08 | -0.04 | 1.59 | 1.68 | 1.61 | 0.01 | 0.00 | 0.07 | 0.795 | 1.025 | 171.41 | 25.6 |
| 17.0 | -0.39 | -0.31 | -0.31 | -0.05 | 0.07 | -0.04 | 1.41 | 1.51 | 1.41 | 0.05 | 0.05 | 0.07 | 0.758 | 0.954 | 164.32 | 24.3 |
| 17.5 | -0.22 | -0.22 | -0.22 | -0.04 | -0.01 | -0.03 | 1.28 | 1.28 | 1.26 | -0.02 | 0.04 | 0.05 | 0.732 | 0.870 | 154.26 | 22.0 |
| 18.0 | -0.17 | -0.17 | -0.16 | -0.03 | -0.01 | -0.02 | 1.20 | 1.16 | 1.15 | -0.03 | 0.01 | 0.02 | 0.714 | 0.820 | 149.62 | 20.9 |
| 18.5 | -0.17 | -0.13 | -0.10 | -0.06 | -0.01 | -0.02 | 1.11 | 1.12 | 1.12 | 0.02 | -0.02 | 0.04 | 0.704 | 0.793 | 148.60 | 20.3 |
| 19.0 | -0.08 | -0.06 | -0.05 | -0.05 | -0.02 | 0.00 | 1.05 | 1.05 | 1.09 | -0.03 | 0.00 | 0.04 | 0.707 | 0.752 | 144.86 | 18.8 |
| 19.5 | 0.00 | 0.02 | -0.04 | -0.05 | 0.00 | -0.02 | 1.03 | 1.02 | 0.95 | 0.00 | -0.02 | 0.03 | 0.706 | 0.709 | 140.05 | 17.3 |
| 20.0 | -0.01 | 0.02 | 0.02 | -0.09 | -0.03 | -0.01 | 0.99 | 0.97 | 0.88 | -0.08 | -0.04 | 0.01 | 0.692 | 0.685 | 138.87 | 17.2 |
| 20.5 | -0.02 | 0.04 | 0.05 | 0.00 | 0.01 | 0.00 | 0.87 | 0.92 | 0.88 | -0.09 | -0.05 | 0.03 | 0.675 | 0.660 | 137.07 | 16.8 |
| 21.0 | 0.03 | 0.00 | 0.07 | 0.04 | 0.04 | -0.03 | 0.86 | 0.88 | 0.83 | -0.03 | -0.04 | 0.01 | 0.668 | 0.641 | 136.37 | 16.3 |
| 21.5 | 0.03 | 0.03 | 0.01 | 0.01 | 0.01 | 0.00 | 0.76 | 0.79 | 0.77 | -0.02 | 0.00 | 0.04 | 0.632 | 0.613 | 133.56 | 16.8 |
| 22.0 | 0.08 | 0.01 | 0.08 | 0.03 | 0.03 | -0.03 | 0.69 | 0.72 | 0.66 | -0.03 | -0.02 | 0.02 | 0.612 | 0.564 | 125.76 | 16.0 |
| 22.5 | 0.13 | 0.09 | 0.14 | 0.03 | 0.02 | -0.01 | 0.67 | 0.66 | 0.66 | -0.02 | -0.01 | 0.02 | 0.631 | 0.525 | 119.70 | 14.0 |
| 23.0 | 0.16 | 0.12 | 0.18 | 0.03 | 0.01 | -0.02 | 0.64 | 0.63 | 0.64 | 0.00 | 0.00 | 0.02 | 0.636 | 0.502 | 117.01 | 13.1 |
| 23.5 | 0.14 | 0.10 | 0.18 | -0.01 | 0.03 | -0.01 | 0.64 | 0.61 | 0.59 | 0.02 | 0.00 | 0.04 | 0.622 | 0.495 | 117.97 | 13.5 |
| 24.0 | 0.16 | 0.12 | 0.19 | -0.02 | 0.02 | -0.01 | 0.63 | 0.54 | 0.57 | -0.01 | 0.01 | 0.02 | 0.618 | 0.471 | 114.66 | 13.0 |
| 24.5 | 0.12 | 0.13 | 0.17 | 0.00 | 0.00 | -0.01 | 0.58 | 0.48 | 0.54 | -0.03 | 0.00 | 0.04 | 0.590 | 0.455 | 112.94 | 13.8 |
| 25.0 | 0.17 | 0.18 | 0.21 | 0.02 | 0.02 | -0.03 | 0.50 | 0.46 | 0.50 | -0.02 | 0.00 | 0.03 | 0.596 | 0.409 | 103.61 | 12.2 |

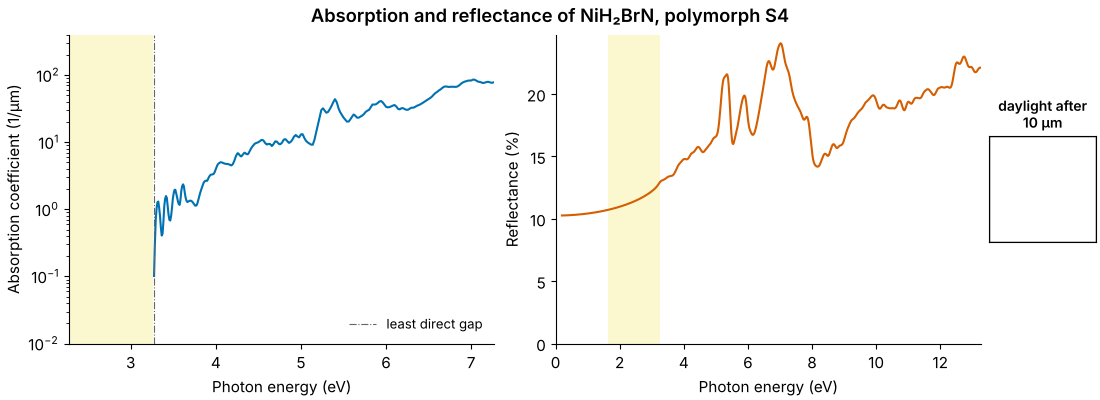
The absorption coefficient of the mean permittivity (left), and the reflectance face on as a mean over polarisations, smoothed by 0.05 eV (middle), moved up by 1.35 eV to HSE06's gap. Yellow marks the visible range. The square is the colour of daylight after 10 µm of the crystal, with no loss to reflection.

Daylight that has passed 10 µm of the crystal has the CIELAB coordinates L* 100, a* 0, b* 0, which is colourless. With no shift it has L* 20, a* 58, b* 34, which is dark red. Daylight and the eye are the CIE's standards, D65 and the observer of 1931. Excitons, which are left out, absorb below the gap, and so could colour it.

These are the most prominent peaks of the mean ε₂ between bands below 13 eV, after smoothing by 0.1 eV. The shares are those of the transitions within 0.25 eV of each, by the shells on which they start and end.

| Energy (eV) | ε₂ | Largest shares |
| --- | --- | --- |
| 5.36 | 2.65 | Ni d → Ni d 38%, Br p → Ni d 22% and N p → Ni d 11% |
| 6.94 | 4.89 | Ni d → Ni d 20%, Br p → Ni d 18% and N p → Ni d 8% |
| 9.82 | 3.88 | many pairs of shells |

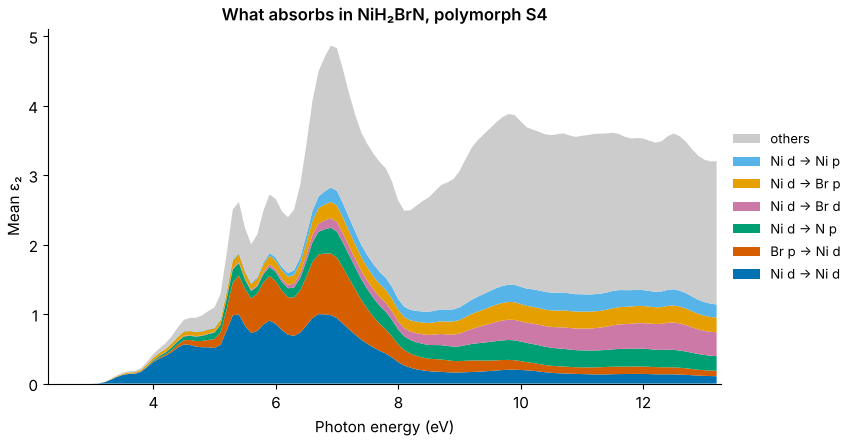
The mean ε₂, moved up by 1.35 eV to HSE06's gap, smoothed by 0.1 eV and split by the shells on which its transitions start and end. The shares are those at the coarser mesh's points, by the states' weights in the atoms' spheres.

#### Energy loss and films

A fast electron loses energy in proportion to −Im(1/ε), which peaks at a plasmon, where ε₁ passes through zero. A peak at which ε₁ stays far from zero comes from transitions between bands, and the main plasmon can lie above the range shown. Local fields, which are left out, move such peaks, and transitions above 30 eV count here only by their static part. The curve is highest near the end of its range, and isn't reliable there, since local fields can damp such a rise strongly and the calculated bands are running out.

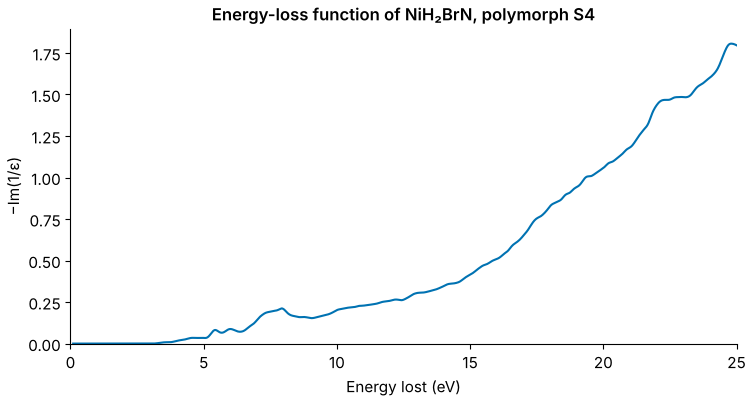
The loss function of the mean permittivity, as fast electrons would see it at small angles, moved up by 1.35 eV to HSE06's gap, smoothed by 0.1 eV.

A free-standing film of thickness d passes the share |(1 − r²) e^(iδ) / (1 − r² e^(2iδ))|² of the light, with r = (√ε − 1)/(√ε + 1) and δ = 2π √ε d/λ. The table gives it in %, for the mean permittivity.

| Wavelength (nm) | 50 nm | 200 nm | 1000 nm |
| --- | --- | --- | --- |
| 193 | 9.7 | 0.0 | 0.0 |
| 248 | 43.7 | 5.2 | 0.0 |
| 355 | 58.0 | 47.5 | 20.1 |
| 405 | 60.9 | 98.0 | 71.6 |
| 486 | 64.5 | 69.5 | 68.5 |
| 589 | 70.0 | 68.8 | 81.5 |
| 656 | 73.3 | 82.8 | 98.5 |
| 1064 | 86.5 | 77.8 | 72.9 |
| 1550 | 92.9 | 66.0 | 66.0 |
| 2500 | 97.1 | 73.9 | 66.8 |

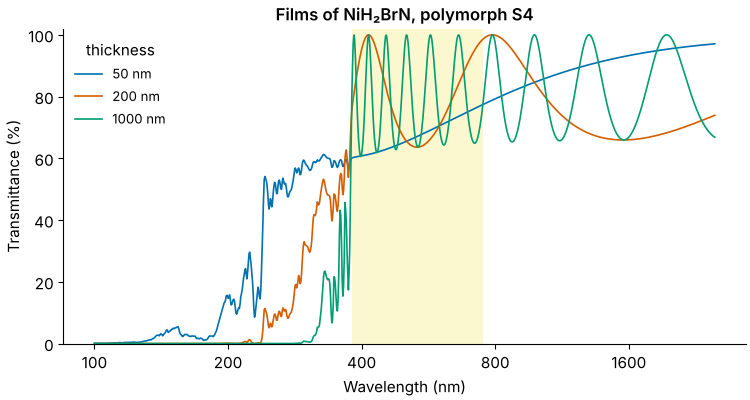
The transmittance of free-standing films of fine grains, with their interference fringes, moved up by 1.35 eV to HSE06's gap. Yellow marks the visible range.

#### Refractive index

Under the gap the principal indices are the roots of the tensor's eigenvalues, and the birefringence is the greatest less the least. The lattice's part, which lowers the index in the infrared, is left out.

| Wavelength (nm) | Least | Middle | Greatest | Mean | Birefringence |
| --- | --- | --- | --- | --- | --- |
| 405 | 1.997 | 2.101 | 2.148 | 2.082 | 0.151 |
| 486 | 1.953 | 2.040 | 2.088 | 2.027 | 0.135 |
| 589 | 1.928 | 2.007 | 2.054 | 1.996 | 0.126 |
| 656 | 1.919 | 1.995 | 2.041 | 1.985 | 0.122 |
| 1064 | 1.896 | 1.966 | 2.011 | 1.958 | 0.114 |
| 1550 | 1.889 | 1.958 | 2.001 | 1.949 | 0.112 |
| 2500 | 1.886 | 1.953 | 1.997 | 1.945 | 0.111 |
| 5000 | 1.884 | 1.951 | 1.994 | 1.943 | 0.110 |

The Abbe number is (n₅₈₉ − 1)/(n₄₈₆ − n₆₅₆) = 0.9962/0.04242 = 23. Infrared phonons and excitons, which are missing, would both lower it.

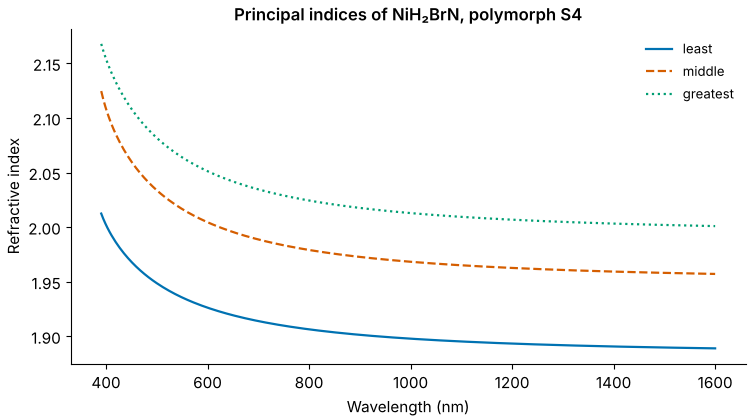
The three principal refractive indices where the crystal doesn't absorb by direct transitions, moved up by 1.35 eV to HSE06's gap. The lattice's part is left out.

Up to 2.46 eV the mean permittivity fits Sellmeier's form n² = 2.3735 + 1.4017 λ²/(λ² − 0.04565), with λ in µm, and misses by 1.4e-04 as a root mean square. From it come the group index, n − λ dn/dλ, and the dispersion of the group velocity, λ³/(2πc²) d²n/dλ². The lattice's part, which turns the dispersion negative in the infrared, is left out.

| Wavelength (nm) | Index | Group index | Dispersion (fs²/mm) |
| --- | --- | --- | --- |
| 589 | 1.997 | 2.119 | 453 |
| 656 | 1.985 | 2.079 | 373 |
| 1064 | 1.958 | 1.989 | 186 |
| 1550 | 1.950 | 1.964 | 120 |
| 2500 | 1.946 | 1.951 | 72 |

#### As a solar absorber

A film of thickness d with a mirror behind it absorbs the share 1 − exp(−2αd) of each energy in the standard spectrum AM1.5G (ASTM G173, 1000 W/m²), which gives its short-circuit current J. Its dark current is taken as the emission of a perfect absorber with its gap of 3.0306 eV, without spin–orbit coupling, at 300 K: J₀ = 2πq (kT)³ (x² + 2x + 2) exp(−x)/(h³c²) = 4.69e-45 mA/cm², with q the electron's charge and x the gap over kT. So a weak edge lowers the current, and isn't allowed to raise the open-circuit voltage, V = kT ln(J/J₀ + 1)/q. The efficiency is the greatest power on the diode's curve, J × V × the fill factor, over the sunlight's. All the sunlight above the gap would give 1.7 mA/cm² and 4.3%, which is Shockley and Queisser's limit. Defects, reflection and transport are left out.

| Thickness (nm) | J (mA/cm²) | Share of the light above the gap (%) | V (V) | Fill factor | Efficiency (%) |
| --- | --- | --- | --- | --- | --- |
| 50 | 0.11 | 6 | 2.581 | 0.944 | 0.3 |
| 100 | 0.20 | 12 | 2.597 | 0.945 | 0.5 |
| 200 | 0.34 | 20 | 2.611 | 0.945 | 0.8 |
| 500 | 0.60 | 35 | 2.625 | 0.945 | 1.5 |
| 1000 | 0.76 | 45 | 2.632 | 0.945 | 1.9 |
| 2000 | 0.85 | 50 | 2.634 | 0.945 | 2.1 |
| 5000 | 0.88 | 52 | 2.635 | 0.945 | 2.2 |

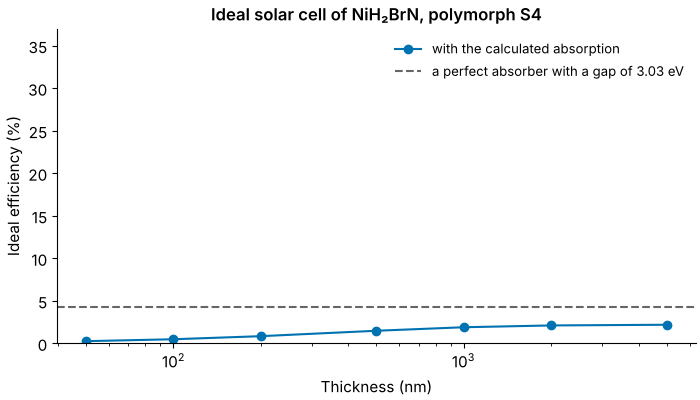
An ideal solar cell's efficiency against the film's thickness, with two passes of the light and a perfect absorber's dark current.

#### Error bars

Each value was found again from the coarser mesh's spectrum, and with the gap raised by its own error bar. Its error bar is the root of the sum of the two changes' squares. That covers the sampling of the Brillouin zone alone. The last column has each value with r²SCAN+rVV10+U's own gap, and so shows how much it hangs on the functional. Neither covers excitons, local fields or the lattice's motion.

|  | Finer mesh | Coarser mesh | Gap raised by its error bar | ± | Shifted by 1.68 eV | With no shift |
| --- | --- | --- | --- | --- | --- | --- |
| Mean electronic permittivity after the shift | 3.775 | 3.775 | 3.774 | 0.001 | 3.675 | 4.294 |
| Least principal permittivity | 3.547 | 3.547 | 3.546 | 0.001 | 3.461 | 3.988 |
| Greatest principal permittivity | 3.974 | 3.974 | 3.973 | 0.002 | 3.863 | 4.557 |
| Mean index at 589 nm | 1.9962 | 1.9960 | 1.9957 | 0.0005 | 1.9627 | – |
| Birefringence at 589 nm without local fields | 0.1257 | 0.1255 | 0.1256 | 0.0002 | 0.1181 | – |
| Abbe number | 23.5 | 23.5 | 23.5 | 0.1 | 27.4 | – |
| Energy at which absorption first reaches 1 per µm (eV) | 3.303 | 3.316 | 3.309 | 0.014 | 3.633 | 2.156 |
| Absorption 0.5 eV above the least direct gap (1/µm) | 1.15 | 0.98 | 1.14 | 0.17 | 1.26 | 0.71 |
| Absorption 1 eV above the least direct gap (1/µm) | 6.55 | 6.72 | 6.62 | 0.18 | 7.24 | 4.46 |
| Ideal solar efficiency of a 500 nm film (%) | 1.48 | 1.47 | 1.47 | 0.02 | 0.51 | 13.70 |
| Ideal solar efficiency of a 2 µm film (%) | 2.11 | 2.10 | 2.10 | 0.02 | 0.76 | 19.16 |
| Solar limit of a perfect absorber with the same gap (%) | 4.25 | 4.25 | 4.20 | 0.05 | 1.92 | 29.24 |
| Reflectance at 589 nm (%) | 11.05 | 11.05 | 11.05 | 0.01 | 10.56 | 13.99 |

The error bar of HSE06's gaps is the 0.0044 eV between its two meshes, and covers the mesh alone.

#### Limits

The least gap is 0.24 eV under the least direct one, and absorption between the two, which needs a phonon, a turned spin or both, is left out.

The shift rests on HSE06. Another hybrid can give another gap, which the error bars don't cover.

Local fields differ between the axes, so they can change the birefringence by far more than its error bar here. A self-consistent response to a field includes them, and this spectrum doesn't.

Transitions within an open shell (d–d or f–f), which are weak but can set a crystal's colour, aren't described by independent electrons. Nor are the multiplets and the pull of a hole left in such a shell, so an edge that starts on one is rough.



Further known sources of error: the limited number of empty bands.

## Carrier masses of NiH2BrN (S4)

The bands are VASP's, in r²SCAN, with a Hubbard U where the polymorph has one.

The values are those of state S4, which stands for the polymorph.

### The bands

The cell, in Å, is the one relaxed in r²SCAN+rVV10, with 20 atoms. Tensors below are in its Cartesian frame, directions in square brackets are the nearest short multiples of its vectors, within 8°, and k-points are fractions of its reciprocal vectors.

```
    3.7428    -0.0108    -0.0526
    1.4776     7.4043    -0.0196
    1.2726    -0.0864     9.1161
```

The density was found in r²SCAN+U without spin–orbit coupling, in VASP, with plane waves to 500 eV on a 7×4×3 mesh. rVV10, which serves the forces, is left out. U − J is 2.2 eV on Ni d, as fixed by matching HSE06's moment in this compound. The moments were started parallel, as in the lowest of the calculated orders that fit this cell, and the cell ended with 4.0 μB. That state is kept at every temperature. That parts the two spins' edges by 12 meV for holes and 842 meV for electrons. Once heat disorders the moments both spins would count alike, which can double a band's effective density of states and add up to (k/e) ln 2 to the size of its Seebeck coefficient.

VASP printed these iterations, with the energy, its change and the residuals:

```
       N       E                     dE             d eps       ncg     rms          rms(c)
DAV:   1     0.248322370469E+04    0.24832E+04   -0.60477E+04 24078   0.290E+03
DAV:   2     0.254686544712E+03   -0.22285E+04   -0.20969E+04 26331   0.113E+03
DAV:   3    -0.159322672493E+03   -0.41401E+03   -0.38068E+03 29139   0.634E+02
DAV:   4    -0.217871513609E+03   -0.58549E+02   -0.55382E+02 28737   0.311E+02
DAV:   5    -0.224002415766E+03   -0.61309E+01   -0.58638E+01 28632   0.114E+02
DAV:   6    -0.224797892980E+03   -0.79548E+00   -0.76547E+00 28544   0.258E+01    0.453E+01
DAV:   7    -0.171056477661E+03    0.53741E+02   -0.18727E+02 25160   0.361E+02    0.206E+01
DAV:   8    -0.170542670689E+03    0.51381E+00   -0.16581E+01 24888   0.118E+02    0.118E+01
DAV:   9    -0.171039825075E+03   -0.49715E+00   -0.54601E+00 27696   0.631E+01    0.741E+00
DAV:  10    -0.171471099066E+03   -0.43127E+00   -0.19078E+00 29200   0.262E+01    0.436E+00
DAV:  11    -0.171665015636E+03   -0.19392E+00   -0.64790E-01 29064   0.353E+01    0.206E+00
DAV:  12    -0.171689869573E+03   -0.24854E-01   -0.23451E-01 26704   0.119E+01    0.925E-01
DAV:  13    -0.171683242571E+03    0.66270E-02   -0.22557E-02 28168   0.683E+00    0.493E-01
DAV:  14    -0.171684965793E+03   -0.17232E-02   -0.13334E-02 28840   0.372E+00    0.189E-01
DAV:  15    -0.171685661399E+03   -0.69561E-03   -0.41023E-03 27424   0.110E+00    0.955E-02
DAV:  16    -0.171685927547E+03   -0.26615E-03   -0.32388E-04 21360   0.601E-01    0.533E-02
DAV:  17    -0.171686017911E+03   -0.90364E-04   -0.20319E-04 15360   0.601E-01    0.325E-02
DAV:  18    -0.171686044884E+03   -0.26973E-04   -0.14815E-04 14600   0.334E-01    0.250E-02
DAV:  19    -0.171686053167E+03   -0.82834E-05   -0.81865E-05 12264   0.360E-01    0.168E-02
DAV:  20    -0.171686072919E+03   -0.19751E-04   -0.53066E-05 11544   0.199E-01    0.137E-02
DAV:  21    -0.171686099598E+03   -0.26679E-04   -0.58404E-05 10704   0.350E-01    0.114E-02
DAV:  22    -0.171686117375E+03   -0.17777E-04   -0.59698E-05 11240   0.261E-01    0.859E-03
DAV:  23    -0.171686140067E+03   -0.22691E-04   -0.17097E-04 13104   0.161E-01    0.702E-03
DAV:  24    -0.171686151802E+03   -0.11735E-04   -0.80008E-05 12120   0.162E-01    0.618E-03
DAV:  25    -0.171686155467E+03   -0.36655E-05   -0.37430E-05 11104   0.162E-01
   1 F= -.17168616E+03 E0= -.17168616E+03  d E =-.586994E-25  mag=     4.0000
```

Transport needs the bands' slopes within a few kT of each edge, which a uniform mesh smooths over where a valley is narrow. So the levels were found on a 12×6×6 mesh. No band bends sharply enough near an edge to need a finer spacing there. The mesh has 220 distinct k-points. 16 valence and 8 conduction levels come within 1.2 eV of the edges, and BoltzTraP2 fitted each by a Fourier series that reaches 101 Å in real space. The density, the levels and the fit took 1904 s on 16 CPUs (Intel Xeon).

These are the levels in eV that VASP returned at the 160 k-points that come nearest to either edge, with the nearest first. V1 is the highest valence level and C1 the lowest conduction level.

| k | V3 | V2 | V1 | C1 | C2 | C3 |
| --- | --- | --- | --- | --- | --- | --- |
| (0.5, 0.5, 0) | 2.0297 | 2.2443 | 2.2566 | 4.2602 | 4.3071 | 4.3408 |
| (0.5, 0.5, 0.167) | 2.0347 | 2.2443 | 2.2552 | 4.2476 | 4.3124 | 4.3577 |
| (0.5, 0.333, 0) | 2.0273 | 2.2430 | 2.2546 | 4.2590 | 4.3068 | 4.3495 |
| (0.5, 0.333, −0.167) | 2.0270 | 2.2444 | 2.2544 | 4.2537 | 4.3148 | 4.3671 |
| (0.5, 0.333, 0.167) | 2.0348 | 2.2415 | 2.2522 | 4.2412 | 4.3072 | 4.3560 |
| (0.5, 0.5, 0.333) | 2.0446 | 2.2442 | 2.2521 | 4.2231 | 4.3213 | 4.3968 |
| (0.5, 0.333, −0.333) | 2.0342 | 2.2443 | 2.2520 | 4.2298 | 4.3231 | 4.3840 |
| (0.5, 0.167, −0.167) | 2.0197 | 2.2416 | 2.2507 | 4.2545 | 4.3104 | 4.3799 |
| (0.5, 0.5, 0.5) | 2.0494 | 2.2442 | 2.2505 | 4.2111 | 4.3258 | 4.4251 |
| (0.5, 0.167, 0) | 2.0230 | 2.2402 | 2.2504 | 4.2561 | 4.3031 | 4.3779 |
| (0.5, 0.333, 0.333) | 2.0418 | 2.2414 | 2.2495 | 4.2196 | 4.3118 | 4.3714 |
| (0.5, 0.333, 0.5) | 2.0415 | 2.2429 | 2.2494 | 4.2135 | 4.3190 | 4.3811 |
| (0.5, 0.167, −0.333) | 2.0210 | 2.2412 | 2.2490 | 4.2365 | 4.3042 | 4.3766 |
| (0.5, 0, 0) | 2.0211 | 2.2387 | 2.2484 | 4.2538 | 4.3001 | 4.3980 |
| (0.5, 0.167, 0.167) | 2.0276 | 2.2384 | 2.2484 | 4.2383 | 4.3019 | 4.3728 |
| (0.5, 0, 0.167) | 2.0203 | 2.2384 | 2.2477 | 4.2453 | 4.3021 | 4.3869 |
| (0.5, 0.167, 0.5) | 2.0256 | 2.2396 | 2.2469 | 4.2206 | 4.2919 | 4.3787 |
| (0.5, 0.167, 0.333) | 2.0290 | 2.2381 | 2.2466 | 4.2216 | 4.2960 | 4.3740 |
| (0.5, 0, 0.333) | 2.0185 | 2.2379 | 2.2463 | 4.2330 | 4.2873 | 4.3837 |
| (0.5, 0, 0.5) | 2.0176 | 2.2378 | 2.2456 | 4.2285 | 4.2733 | 4.3884 |
| (0.25, 0, −0.333) | 1.8337 | 2.0122 | 2.0151 | 3.9448 | 4.0909 | 4.5322 |
| (0.25, 0.167, −0.333) | 1.8430 | 2.0122 | 2.0199 | 3.9457 | 4.0937 | 4.5259 |
| (0.167, 0.167, −0.333) | 1.7736 | 1.9043 | 1.9151 | 3.9501 | 4.0897 | 4.4895 |
| (0.25, 0, 0.5) | 1.8359 | 2.0073 | 2.0142 | 3.9524 | 4.0856 | 4.5436 |
| (0.167, 0, −0.333) | 1.7603 | 1.9063 | 1.9150 | 3.9529 | 4.0886 | 4.4530 |
| (0.167, 0, 0.5) | 1.7681 | 1.9017 | 1.9138 | 3.9545 | 4.0867 | 4.4861 |
| (0.25, 0.167, −0.167) | 1.8379 | 2.0169 | 2.0173 | 3.9576 | 4.0925 | 4.5349 |
| (0.417, 0.333, 0) | 2.0045 | 2.2119 | 2.2222 | 4.1899 | 4.2815 | 4.3804 |
| (0.417, 0.333, 0.167) | 2.0096 | 2.2115 | 2.2214 | 4.1785 | 4.2853 | 4.3879 |
| (0.417, 0.167, 0) | 1.9996 | 2.2100 | 2.2209 | 4.1872 | 4.2812 | 4.3996 |
| (0.417, 0.167, −0.167) | 1.9983 | 2.2118 | 2.2206 | 4.1915 | 4.2691 | 4.4088 |
| (0.417, 0.333, −0.167) | 2.0069 | 2.2116 | 2.2204 | 4.1983 | 4.2730 | 4.4000 |
| (0.417, 0.333, 0.333) | 2.0172 | 2.2108 | 2.2187 | 4.1688 | 4.2891 | 4.4037 |
| (0.417, 0.167, 0.167) | 2.0052 | 2.2074 | 2.2181 | 4.1794 | 4.2903 | 4.3931 |
| (0.417, 0.5, 0.167) | 2.0053 | 2.2104 | 2.2180 | 4.1860 | 4.2804 | 4.4047 |
| (0.417, 0.333, −0.333) | 2.0146 | 2.2110 | 2.2178 | 4.1911 | 4.2704 | 4.4236 |
| (0.417, 0.167, −0.333) | 2.0027 | 2.2111 | 2.2175 | 4.1878 | 4.2612 | 4.4020 |
| (0.167, 0.167, 0.5) | 1.7680 | 1.9083 | 1.9131 | 3.9659 | 4.0908 | 4.4627 |
| (0.25, −0.167, 0.5) | 1.8289 | 2.0010 | 2.0016 | 3.9660 | 4.0785 | 4.5714 |
| (0.417, 0.5, 0) | 2.0030 | 2.2085 | 2.2170 | 4.1977 | 4.2793 | 4.3833 |
| (0.417, 0.5, 0.333) | 2.0126 | 2.2103 | 2.2170 | 4.1722 | 4.2841 | 4.4405 |
| (0.417, 0.333, 0.5) | 2.0197 | 2.2106 | 2.2168 | 4.1732 | 4.2819 | 4.4164 |
| (0.167, 0.167, −0.167) | 1.7603 | 1.9126 | 1.9126 | 3.9667 | 4.0825 | 4.5044 |
| (0.25, 0.333, −0.167) | 1.8439 | 2.0074 | 2.0107 | 3.9669 | 4.0971 | 4.5518 |
| (0.417, 0, −0.167) | 1.9908 | 2.2062 | 2.2154 | 4.1908 | 4.2574 | 4.4192 |
| (0.25, 0.167, 0.5) | 1.8436 | 2.0127 | 2.0197 | 3.9677 | 4.0924 | 4.5166 |
| (0.417, 0.5, −0.167) | 2.0083 | 2.2064 | 2.2152 | 4.2047 | 4.2684 | 4.3938 |
| (0.417, 0.5, 0.5) | 2.0178 | 2.2085 | 2.2151 | 4.1727 | 4.2781 | 4.4569 |
| (0.25, 0.333, −0.333) | 1.8496 | 2.0049 | 2.0138 | 3.9682 | 4.0955 | 4.5423 |
| (0.417, 0.167, 0.333) | 2.0098 | 2.2068 | 2.2148 | 4.1728 | 4.2857 | 4.3926 |
| (0.417, 0.167, 0.5) | 2.0085 | 2.2087 | 2.2145 | 4.1769 | 4.2683 | 4.3960 |
| (0.417, 0, 0) | 1.9928 | 2.2043 | 2.2143 | 4.1927 | 4.2780 | 4.4323 |
| (0.25, −0.167, −0.333) | 1.8229 | 2.0040 | 2.0058 | 3.9688 | 4.0867 | 4.5560 |
| (0.417, 0.5, −0.333) | 2.0157 | 2.2064 | 2.2142 | 4.1928 | 4.2645 | 4.4278 |
| (0.25, 0, −0.167) | 1.8286 | 2.0140 | 2.0163 | 3.9696 | 4.0918 | 4.5326 |
| (0.417, 0, −0.333) | 1.9919 | 2.2061 | 2.2134 | 4.1864 | 4.2435 | 4.4023 |
| (0.167, 0.333, −0.333) | 1.7779 | 1.8985 | 1.9040 | 3.9699 | 4.0937 | 4.5321 |
| (0.417, −0.333, 0.333) | 2.0001 | 2.2060 | 2.2114 | 4.1791 | 4.2795 | 4.4260 |
| (0.417, 0, 0.167) | 1.9961 | 2.2023 | 2.2113 | 4.1883 | 4.2921 | 4.4161 |
| (0.417, −0.333, 0.167) | 1.9957 | 2.2055 | 2.2113 | 4.1968 | 4.2784 | 4.4176 |
| (0.417, −0.333, 0.5) | 2.0045 | 2.2040 | 2.2108 | 4.1732 | 4.2672 | 4.4158 |
| (0.417, −0.333, 0) | 1.9958 | 2.2030 | 2.2107 | 4.2056 | 4.2741 | 4.3980 |
| (0.417, 0, 0.5) | 1.9952 | 2.2044 | 2.2104 | 4.1800 | 4.2527 | 4.3971 |
| (0.417, −0.333, −0.333) | 2.0048 | 2.2013 | 2.2103 | 4.1900 | 4.2516 | 4.4066 |
| (0.417, −0.333, −0.167) | 2.0005 | 2.2008 | 2.2102 | 4.2052 | 4.2589 | 4.3966 |
| (0.417, −0.167, −0.167) | 1.9915 | 2.2004 | 2.2101 | 4.1984 | 4.2517 | 4.4128 |
| (0.417, −0.167, −0.333) | 1.9927 | 2.2009 | 2.2097 | 4.1865 | 4.2394 | 4.4028 |
| (0.417, −0.167, 0) | 1.9905 | 2.2008 | 2.2093 | 4.2035 | 4.2735 | 4.4239 |
| (0.417, 0, 0.333) | 1.9973 | 2.2024 | 2.2092 | 4.1806 | 4.2802 | 4.3995 |
| (0.167, 0.333, −0.167) | 1.7781 | 1.9006 | 1.9027 | 3.9742 | 4.0901 | 4.5556 |
| (0.417, −0.167, 0.5) | 1.9930 | 2.2019 | 2.2085 | 4.1760 | 4.2555 | 4.3987 |
| (0.417, −0.167, 0.167) | 1.9909 | 2.2014 | 2.2079 | 4.1981 | 4.2860 | 4.4247 |
| (0.417, −0.167, 0.333) | 1.9922 | 2.2021 | 2.2075 | 4.1830 | 4.2800 | 4.4055 |
| (0.167, −0.167, 0.5) | 1.7545 | 1.8949 | 1.9026 | 3.9761 | 4.0804 | 4.5199 |
| (0.167, −0.167, −0.333) | 1.7394 | 1.9032 | 1.9043 | 3.9783 | 4.0882 | 4.4632 |
| (0.167, 0, −0.167) | 1.7465 | 1.9119 | 1.9169 | 3.9790 | 4.0792 | 4.4445 |
| (0.167, 0, 0.333) | 1.7622 | 1.9085 | 1.9095 | 3.9827 | 4.0786 | 4.4957 |
| (0.25, −0.167, 0.333) | 1.8304 | 1.9961 | 1.9992 | 3.9839 | 4.0785 | 4.5919 |
| (0.25, 0, 0.333) | 1.8374 | 2.0065 | 2.0121 | 3.9842 | 4.0861 | 4.5508 |
| (0.25, 0.5, −0.167) | 1.8468 | 1.9934 | 2.0006 | 3.9854 | 4.1000 | 4.5709 |
| (0.25, 0.5, −0.333) | 1.8447 | 1.9949 | 2.0029 | 3.9883 | 4.0944 | 4.5632 |
| (0.167, −0.167, 0.333) | 1.7691 | 1.8914 | 1.8993 | 3.9892 | 4.0733 | 4.5726 |
| (0.25, −0.333, 0.5) | 1.8255 | 1.9951 | 1.9979 | 3.9892 | 4.0829 | 4.5809 |
| (0.25, −0.167, −0.167) | 1.8210 | 2.0040 | 2.0056 | 3.9894 | 4.0943 | 4.5582 |
| (0.167, 0.5, −0.167) | 1.7930 | 1.8904 | 1.8915 | 3.9896 | 4.0939 | 4.6075 |
| (0.25, −0.333, −0.333) | 1.8277 | 1.9962 | 1.9979 | 3.9901 | 4.0885 | 4.5693 |
| (0.167, 0.5, −0.333) | 1.7713 | 1.8924 | 1.8949 | 3.9911 | 4.0942 | 4.5817 |
| (0.25, 0.333, 0.5) | 1.8423 | 2.0104 | 2.0129 | 3.9920 | 4.0941 | 4.5293 |
| (0.25, 0.167, 0) | 1.8346 | 2.0144 | 2.0219 | 3.9924 | 4.0879 | 4.5314 |
| (0.167, 0.333, 0.5) | 1.7585 | 1.9017 | 1.9060 | 3.9925 | 4.0924 | 4.4892 |
| (0.25, 0.333, 0) | 1.8339 | 2.0066 | 2.0149 | 3.9940 | 4.0891 | 4.5600 |
| (0.167, −0.167, −0.167) | 1.7409 | 1.9007 | 1.9107 | 3.9953 | 4.0854 | 4.4502 |
| (0.25, −0.333, −0.167) | 1.8382 | 1.9921 | 1.9972 | 3.9965 | 4.0976 | 4.5749 |
| (0.167, −0.333, −0.333) | 1.7444 | 1.8917 | 1.8994 | 3.9971 | 4.0893 | 4.5309 |
| (0.167, −0.333, −0.167) | 1.7700 | 1.8903 | 1.8977 | 3.9996 | 4.0915 | 4.5232 |
| (0.25, −0.333, 0.333) | 1.8275 | 1.9911 | 1.9971 | 3.9997 | 4.0799 | 4.6007 |
| (0.25, 0.5, 0.5) | 1.8312 | 2.0008 | 2.0017 | 4.0001 | 4.0914 | 4.5640 |
| (0.25, 0.167, 0.333) | 1.8367 | 2.0167 | 2.0177 | 4.0012 | 4.0953 | 4.5045 |
| (0.167, −0.333, 0.5) | 1.7340 | 1.8910 | 1.8946 | 4.0031 | 4.0817 | 4.5757 |
| (0.167, 0.167, 0) | 1.7430 | 1.9082 | 1.9233 | 4.0052 | 4.0720 | 4.4836 |
| (0.167, 0.167, 0.333) | 1.7508 | 1.9084 | 1.9192 | 4.0053 | 4.0836 | 4.4270 |
| (0.25, 0.5, 0) | 1.8358 | 1.9962 | 1.9997 | 4.0059 | 4.0865 | 4.5843 |
| (0.167, 0.333, 0) | 1.7588 | 1.8990 | 1.9103 | 4.0065 | 4.0786 | 4.5323 |
| (0.25, 0, 0) | 1.8263 | 2.0120 | 2.0158 | 4.0070 | 4.0825 | 4.5471 |
| (0.167, 0.5, 0.5) | 1.7420 | 1.8909 | 1.8984 | 4.0078 | 4.0900 | 4.5588 |
| (0.167, 0.5, 0) | 1.7902 | 1.8889 | 1.8920 | 4.0134 | 4.0773 | 4.6136 |
| (0.167, −0.333, 0.333) | 1.7584 | 1.8884 | 1.8884 | 4.0134 | 4.0745 | 4.6194 |
| (0.25, 0, 0.167) | 1.8333 | 2.0109 | 2.0110 | 4.0138 | 4.0822 | 4.5519 |
| (0.25, 0.5, 0.333) | 1.8310 | 1.9962 | 2.0069 | 4.0143 | 4.0880 | 4.5754 |
| (0.25, 0.167, 0.167) | 1.8340 | 2.0141 | 2.0223 | 4.0150 | 4.0907 | 4.5079 |
| (0.25, 0.333, 0.333) | 1.8356 | 2.0088 | 2.0172 | 4.0151 | 4.0963 | 4.5201 |
| (0.167, −0.167, 0.167) | 1.7695 | 1.8966 | 1.8985 | 4.0179 | 4.0566 | 4.5646 |
| (0.25, −0.333, 0) | 1.8413 | 1.9901 | 1.9937 | 4.0186 | 4.0795 | 4.5943 |
| (0.167, 0, 0) | 1.7421 | 1.9076 | 1.9232 | 4.0187 | 4.0577 | 4.4738 |
| (0.25, −0.167, 0.167) | 1.8367 | 1.9954 | 1.9993 | 4.0188 | 4.0687 | 4.6020 |
| (0.167, −0.333, 0) | 1.7885 | 1.8880 | 1.8895 | 4.0191 | 4.0698 | 4.5710 |
| (0.25, −0.167, 0) | 1.8307 | 2.0001 | 2.0017 | 4.0208 | 4.0768 | 4.5806 |
| (0.167, 0, 0.167) | 1.7500 | 1.9064 | 1.9192 | 4.0216 | 4.0582 | 4.4930 |
| (0.25, 0.333, 0.167) | 1.8339 | 2.0056 | 2.0193 | 4.0220 | 4.0854 | 4.5374 |
| (0.167, −0.167, 0) | 1.7562 | 1.8975 | 1.9083 | 4.0241 | 4.0583 | 4.4977 |
| (0.167, 0.333, 0.333) | 1.7387 | 1.8977 | 1.9141 | 4.0267 | 4.0860 | 4.4523 |
| (0.167, 0.5, 0.333) | 1.7365 | 1.8878 | 1.8998 | 4.0283 | 4.0824 | 4.5473 |
| (0.25, −0.333, 0.167) | 1.8323 | 1.9905 | 1.9935 | 4.0287 | 4.0615 | 4.6097 |
| (0.25, 0.5, 0.167) | 1.8281 | 1.9938 | 2.0062 | 4.0298 | 4.0706 | 4.5917 |
| (0.167, −0.333, 0.167) | 1.7840 | 1.8851 | 1.8867 | 4.0333 | 4.0547 | 4.6265 |
| (0.167, 0.167, 0.167) | 1.7390 | 1.9060 | 1.9261 | 4.0351 | 4.0647 | 4.4305 |
| (0.167, 0.333, 0.167) | 1.7382 | 1.8962 | 1.9162 | 4.0454 | 4.0662 | 4.4705 |
| (0.167, 0.5, 0.167) | 1.7643 | 1.8867 | 1.8978 | 4.0509 | 4.0543 | 4.5730 |
| (0.333, 0.167, 0) | 1.9299 | 2.1267 | 2.1311 | 4.0714 | 4.1855 | 4.4767 |
| (0.333, 0.167, −0.167) | 1.9327 | 2.1265 | 2.1311 | 4.0564 | 4.1796 | 4.4922 |
| (0.333, 0, −0.333) | 1.9255 | 2.1212 | 2.1248 | 4.0527 | 4.1631 | 4.4844 |
| (0.333, 0.167, −0.333) | 1.9381 | 2.1246 | 2.1300 | 4.0562 | 4.1717 | 4.4842 |
| (0.333, 0.167, 0.167) | 1.9329 | 2.1247 | 2.1299 | 4.0803 | 4.1949 | 4.4694 |
| (0.333, 0.167, 0.333) | 1.9383 | 2.1227 | 2.1288 | 4.0759 | 4.1939 | 4.4711 |
| (0.333, 0.167, 0.5) | 1.9409 | 2.1227 | 2.1288 | 4.0680 | 4.1751 | 4.4753 |
| (0.333, 0.333, 0.5) | 1.9432 | 2.1225 | 2.1284 | 4.0787 | 4.1791 | 4.5085 |
| (0.333, 0.333, 0.333) | 1.9399 | 2.1256 | 2.1282 | 4.0798 | 4.1926 | 4.4947 |
| (0.333, 0.333, −0.333) | 1.9423 | 2.1205 | 2.1279 | 4.0730 | 4.1719 | 4.5152 |
| (0.333, 0.333, 0.167) | 1.9355 | 2.1271 | 2.1275 | 4.0824 | 4.1877 | 4.4815 |
| (0.333, 0.333, −0.167) | 1.9379 | 2.1218 | 2.1271 | 4.0659 | 4.1811 | 4.4957 |
| (0.333, 0.333, 0) | 1.9344 | 2.1253 | 2.1269 | 4.0733 | 4.1846 | 4.4800 |
| (0.333, 0, −0.167) | 1.9199 | 2.1217 | 2.1265 | 4.0630 | 4.1761 | 4.5014 |
| (0.333, 0, 0) | 1.9193 | 2.1186 | 2.1254 | 4.0828 | 4.1850 | 4.5146 |
| (0.333, 0, 0.5) | 1.9307 | 2.1177 | 2.1218 | 4.0600 | 4.1628 | 4.4782 |
| (0.333, 0, 0.167) | 1.9245 | 2.1149 | 2.1224 | 4.0860 | 4.1919 | 4.5017 |
| (0.333, 0.5, 0.5) | 1.9353 | 2.1162 | 2.1210 | 4.0817 | 4.1723 | 4.5189 |
| (0.333, 0.5, −0.333) | 1.9342 | 2.1115 | 2.1207 | 4.0861 | 4.1660 | 4.5007 |
| (0.333, 0, 0.333) | 1.9304 | 2.1146 | 2.1206 | 4.0731 | 4.1832 | 4.4850 |
| (0.333, 0.5, 0.333) | 1.9334 | 2.1194 | 2.1203 | 4.0830 | 4.1796 | 4.5320 |
| (0.333, 0.5, 0.167) | 1.9301 | 2.1173 | 2.1200 | 4.0913 | 4.1763 | 4.5071 |
| (0.333, −0.167, 0.5) | 1.9221 | 2.1118 | 2.1143 | 4.0641 | 4.1549 | 4.4910 |
| (0.333, 0.5, −0.167) | 1.9308 | 2.1112 | 2.1188 | 4.0812 | 4.1802 | 4.4866 |
| (0.333, −0.167, −0.167) | 1.9119 | 2.1107 | 2.1179 | 4.0794 | 4.1732 | 4.5004 |
| (0.333, −0.167, −0.333) | 1.9164 | 2.1124 | 2.1174 | 4.0678 | 4.1541 | 4.4916 |
| (0.333, 0.5, 0) | 1.9287 | 2.1158 | 2.1171 | 4.0853 | 4.1832 | 4.4867 |
| (0.333, −0.167, 0) | 1.9126 | 2.1081 | 2.1155 | 4.0963 | 4.1803 | 4.5136 |
| (0.333, −0.333, −0.333) | 1.9210 | 2.1066 | 2.1154 | 4.0843 | 4.1572 | 4.4933 |
| (0.333, −0.333, −0.167) | 1.9176 | 2.1046 | 2.1142 | 4.0885 | 4.1754 | 4.4889 |
| (0.333, −0.333, 0.5) | 1.9245 | 2.1105 | 2.1138 | 4.0749 | 4.1611 | 4.5037 |
| (0.333, −0.333, 0.333) | 1.9250 | 2.1109 | 2.1125 | 4.0803 | 4.1699 | 4.5171 |

BoltzTraP2 returned 2.2565 eV for the valence band's top and 3.9265 eV for the conduction band's bottom. Their difference is a gap of 1.670 eV, against 0.714 eV in the run that relaxed the cell, which had rVV10 and other settings, and no Hubbard term. The gap is left as it is, with no hybrid's correction.

A series can swing between its points, so 40 further k-points beside the edges were calculated and kept out of the fit:

| k | V1 calculated | V1 fitted | C1 calculated | C1 fitted |
| --- | --- | --- | --- | --- |
| (0.169, −0.012, −0.341) | 1.9171 | 1.9171 | 3.9514 | 3.9514 |
| (0.154, −0.009, −0.315) | 1.9009 | 1.9010 | 3.9695 | 3.9698 |
| (0.159, 0.032, −0.38) | 1.9075 | 1.9075 | 3.9562 | 3.9565 |
| (0.133, 0.059, −0.295) | 1.8814 | 1.8815 | 3.9941 | 3.9950 |
| (0.169, 0.155, −0.341) | 1.9183 | 1.9183 | 3.9471 | 3.9472 |
| (0.154, 0.158, −0.315) | 1.9007 | 1.9007 | 3.9636 | 3.9634 |
| (0.159, 0.199, −0.38) | 1.9041 | 1.9040 | 3.9623 | 3.9621 |
| (0.133, 0.226, −0.295) | 1.8744 | 1.8743 | 3.9966 | 3.9954 |
| (0.252, −0.012, 0.493) | 2.0164 | 2.0164 | 3.9553 | 3.9553 |
| (0.237, −0.009, −0.481) | 1.9971 | 1.9971 | 3.9414 | 3.9416 |
| (0.242, 0.032, 0.453) | 2.0052 | 2.0051 | 3.9558 | 3.9557 |
| (0.216, 0.059, −0.462) | 1.9744 | 1.9744 | 3.9324 | 3.9331 |
| (0.252, −0.012, −0.341) | 2.0175 | 2.0176 | 3.9472 | 3.9473 |
| (0.237, −0.009, −0.315) | 1.9976 | 1.9976 | 3.9392 | 3.9390 |
| (0.242, 0.032, −0.38) | 2.0064 | 2.0064 | 3.9364 | 3.9368 |
| (0.216, 0.059, −0.295) | 1.9740 | 1.9739 | 3.9301 | 3.9296 |
| (0.252, 0.155, −0.341) | 2.0232 | 2.0232 | 3.9469 | 3.9469 |
| (0.237, 0.158, −0.315) | 2.0025 | 2.0024 | 3.9363 | 3.9362 |
| (0.242, 0.199, −0.38) | 2.0090 | 2.0090 | 3.9471 | 3.9475 |
| (0.216, 0.226, −0.295) | 1.9730 | 1.9730 | 3.9360 | 3.9362 |
| (−0.498, 0.322, −0.007) | 2.2541 | 2.2542 | 4.2595 | 4.2594 |
| (0.487, 0.325, 0.019) | 2.2543 | 2.2543 | 4.2540 | 4.2543 |
| (0.492, 0.365, −0.047) | 2.2556 | 2.2555 | 4.2597 | 4.2591 |
| (0.466, 0.392, 0.038) | 2.2508 | 2.2508 | 4.2415 | 4.2421 |
| (−0.498, 0.322, 0.159) | 2.2518 | 2.2518 | 4.2425 | 4.2423 |
| (0.487, 0.325, 0.185) | 2.2517 | 2.2517 | 4.2336 | 4.2339 |
| (0.492, 0.365, 0.12) | 2.2540 | 2.2540 | 4.2460 | 4.2463 |
| (0.466, 0.392, 0.205) | 2.2487 | 2.2487 | 4.2211 | 4.2219 |
| (−0.498, 0.322, −0.174) | 2.2540 | 2.2540 | 4.2528 | 4.2530 |
| (0.487, 0.325, −0.148) | 2.2542 | 2.2542 | 4.2558 | 4.2548 |
| (0.492, 0.365, −0.214) | 2.2542 | 2.2542 | 4.2474 | 4.2473 |
| (0.466, 0.392, −0.129) | 2.2499 | 2.2499 | 4.2493 | 4.2475 |
| (−0.498, 0.488, −0.007) | 2.2565 | 2.2565 | 4.2601 | 4.2601 |
| (0.487, 0.491, 0.019) | 2.2557 | 2.2557 | 4.2574 | 4.2577 |
| (0.492, −0.468, −0.047) | 2.2557 | 2.2557 | 4.2588 | 4.2585 |
| (0.466, −0.441, 0.038) | 2.2487 | 2.2486 | 4.2470 | 4.2476 |
| (−0.498, 0.488, 0.159) | 2.2550 | 2.2551 | 4.2486 | 4.2485 |
| (0.487, 0.491, 0.185) | 2.2542 | 2.2542 | 4.2400 | 4.2406 |
| (0.492, −0.468, 0.12) | 2.2556 | 2.2556 | 4.2522 | 4.2525 |
| (0.466, −0.441, 0.205) | 2.2482 | 2.2481 | 4.2293 | 4.2302 |

Over all the bands, weighted by how near each level is to its edge, the root mean square miss is 0.3 meV. The series overshoots the calculated edges by 18 meV at most.

### Valleys and band edges

A valley is a minimum of a band's distance from the gap. Minima with a barrier of under 15 meV between them count as one valley, which is placed at a point of symmetry if it holds one, and its depth is that of its lowest point. These lie within 0.3 eV of their edge. Copies are those that symmetry makes, less any that are joined in that way, and more copies or bands hold more carriers at the same energy. Each band here holds one electron to a cell, since the two spins are counted apart.

| Carriers | k | Depth (eV) | Copies | Bands |
| --- | --- | --- | --- | --- |
| holes | (0.5, 0.5, 0) | 0.000 | 1 | 2 |
| holes | (0.5, 0.5, 0.5) | 0.207 | 1 | 1 |
| holes | (0.5, 0.5, 0.5) | 0.227 | 1 | 1 |
| electrons | (0.208, 0.083, −0.354) | 0.000 | 2 | 1 |
| electrons | (0.198, −0.354, 0.146) | 0.115 | 2 | 1 |

The highest valence band is 0.48 eV wide among the calculated points, and the lowest conduction band 0.32 eV.

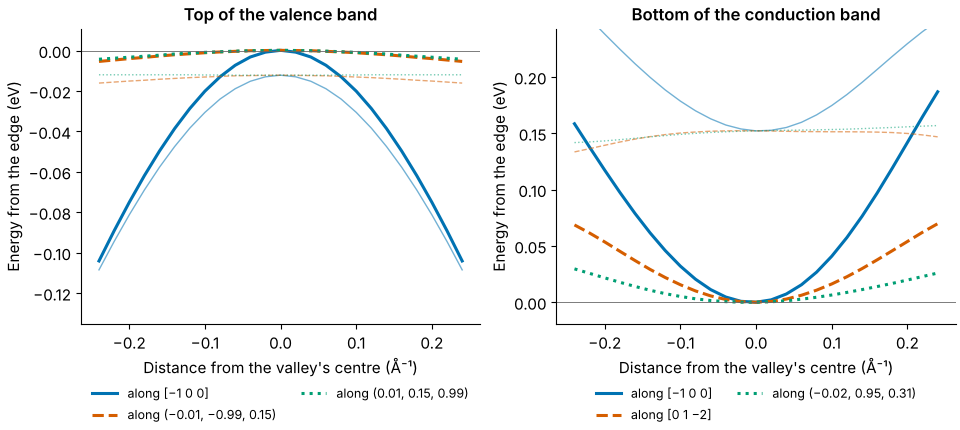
The interpolated bands of NiH2BrN (S4) near each edge, in r²SCAN+U, along the three principal axes of that side's conductivity. Thick lines are the band at the edge, and thin ones any of the next three that come into view. The two panels have their own scales.

The band at the holes' edge, in eV from that edge, through k = (0.5, 0.5, 0):

| Distance (Å⁻¹) | Along [−1 0 0] | Along (−0.01, −0.99, 0.15) | Along (0.01, 0.15, 0.99) |
| --- | --- | --- | --- |
| −0.24 | −0.1041 | −0.0054 | −0.0043 |
| −0.22 | −0.0892 | −0.0047 | −0.0038 |
| −0.20 | −0.0751 | −0.0040 | −0.0033 |
| −0.18 | −0.0619 | −0.0034 | −0.0028 |
| −0.16 | −0.0497 | −0.0027 | −0.0023 |
| −0.14 | −0.0386 | −0.0021 | −0.0017 |
| −0.12 | −0.0287 | −0.0016 | −0.0013 |
| −0.10 | −0.0201 | −0.0011 | −0.0009 |
| −0.08 | −0.0130 | −0.0007 | −0.0006 |
| −0.06 | −0.0073 | −0.0004 | −0.0003 |
| −0.04 | −0.0032 | −0.0001 | −0.0001 |
| −0.02 | −0.0008 | 0.0000 | 0.0000 |
| 0.00 | 0.0001 | 0.0001 | 0.0001 |
| 0.02 | −0.0008 | 0.0000 | 0.0000 |
| 0.04 | −0.0032 | −0.0001 | −0.0001 |
| 0.06 | −0.0073 | −0.0004 | −0.0003 |
| 0.08 | −0.0130 | −0.0007 | −0.0006 |
| 0.10 | −0.0201 | −0.0011 | −0.0009 |
| 0.12 | −0.0287 | −0.0016 | −0.0013 |
| 0.14 | −0.0386 | −0.0021 | −0.0017 |
| 0.16 | −0.0497 | −0.0027 | −0.0023 |
| 0.18 | −0.0619 | −0.0034 | −0.0028 |
| 0.20 | −0.0751 | −0.0040 | −0.0033 |
| 0.22 | −0.0892 | −0.0047 | −0.0038 |
| 0.24 | −0.1041 | −0.0054 | −0.0043 |

Its rise is its mean move away from the gap at ±0.04 Å⁻¹, and a parabola has m/mₑ = 3.81 eV Å² × k² over that rise. These masses are the fitted series' at this one point, and the next section's average over all the warm carriers.

| Along | Rise (meV) | Mass (mₑ) |
| --- | --- | --- |
| [−1 0 0] | 3.30 | 1.8 |
| (−0.01, −0.99, 0.15) | 0.20 | flat |
| (0.01, 0.15, 0.99) | 0.20 | flat |

The band at the electrons' edge, in eV from that edge, through k = (0.208, 0.083, −0.354):

| Distance (Å⁻¹) | Along [−1 0 0] | Along [0 1 −2] | Along (−0.02, 0.95, 0.31) |
| --- | --- | --- | --- |
| −0.24 | 0.1584 | 0.0686 | 0.0296 |
| −0.22 | 0.1376 | 0.0614 | 0.0256 |
| −0.20 | 0.1172 | 0.0535 | 0.0216 |
| −0.18 | 0.0975 | 0.0452 | 0.0177 |
| −0.16 | 0.0788 | 0.0370 | 0.0140 |
| −0.14 | 0.0615 | 0.0291 | 0.0106 |
| −0.12 | 0.0458 | 0.0219 | 0.0076 |
| −0.10 | 0.0320 | 0.0155 | 0.0051 |
| −0.08 | 0.0204 | 0.0100 | 0.0030 |
| −0.06 | 0.0112 | 0.0056 | 0.0015 |
| −0.04 | 0.0046 | 0.0024 | 0.0005 |
| −0.02 | 0.0008 | 0.0005 | 0.0000 |
| 0.00 | 0.0000 | 0.0000 | 0.0000 |
| 0.02 | 0.0021 | 0.0007 | 0.0004 |
| 0.04 | 0.0073 | 0.0028 | 0.0013 |
| 0.06 | 0.0155 | 0.0062 | 0.0027 |
| 0.08 | 0.0267 | 0.0107 | 0.0044 |
| 0.10 | 0.0408 | 0.0162 | 0.0064 |
| 0.12 | 0.0574 | 0.0226 | 0.0087 |
| 0.14 | 0.0762 | 0.0298 | 0.0112 |
| 0.16 | 0.0969 | 0.0376 | 0.0139 |
| 0.18 | 0.1190 | 0.0457 | 0.0167 |
| 0.20 | 0.1418 | 0.0539 | 0.0197 |
| 0.22 | 0.1647 | 0.0621 | 0.0228 |
| 0.24 | 0.1868 | 0.0697 | 0.0259 |

Its rises and masses are found in the same way.

| Along | Rise (meV) | Mass (mₑ) |
| --- | --- | --- |
| [−1 0 0] | 5.95 | 1.0 |
| [0 1 −2] | 2.60 | 2.3 |
| (−0.02, 0.95, 0.31) | 0.90 | 6.8 |

### Effective masses

The mass that counts for conduction averages over every valley and band that the carriers occupy. With one time τ between collisions, σ = ne²τ/m, so the calculated σ/τ and n give the tensor 1/m without any knowledge of τ.

For holes at 300 K, BoltzTraP2 returned these densities and conductivities, with σ/τ in 10¹⁶ S/(m s):

| Fermi level into the band (eV) | Holes per cm³ | xx | xy | xz | yy | yz | zz |
| --- | --- | --- | --- | --- | --- | --- | --- |
| −0.280 | 1.33×10¹⁶ | 0.0171 | −0.0001 | −0.0002 | 0.0001 | 0.0000 | 0.0000 |
| −0.260 | 2.89×10¹⁶ | 0.0371 | −0.0003 | −0.0005 | 0.0002 | 0.0000 | 0.0001 |
| −0.240 | 6.26×10¹⁶ | 0.0804 | −0.0006 | −0.0011 | 0.0005 | 0.0000 | 0.0002 |
| −0.220 | 1.36×10¹⁷ | 0.1744 | −0.0014 | −0.0023 | 0.0010 | −0.0001 | 0.0004 |
| −0.200 | 2.94×10¹⁷ | 0.3779 | −0.0030 | −0.0050 | 0.0023 | −0.0002 | 0.0009 |
| −0.180 | 6.38×10¹⁷ | 0.8190 | −0.0066 | −0.0108 | 0.0049 | −0.0004 | 0.0020 |
| −0.160 | 1.38×10¹⁸ | 1.7743 | −0.0143 | −0.0234 | 0.0107 | −0.0008 | 0.0044 |
| −0.140 | 2.99×10¹⁸ | 3.8412 | −0.0309 | −0.0506 | 0.0231 | −0.0017 | 0.0095 |
| −0.120 | 6.47×10¹⁸ | 8.3041 | −0.0668 | −0.1095 | 0.0498 | −0.0037 | 0.0205 |
| −0.100 | 1.39×10¹⁹ | 17.8967 | −0.1434 | −0.2361 | 0.1071 | −0.0079 | 0.0439 |
| −0.080 | 2.99×10¹⁹ | 38.3177 | −0.3048 | −0.5061 | 0.2277 | −0.0167 | 0.0929 |
| −0.060 | 6.31×10¹⁹ | 80.9212 | −0.6343 | −1.0711 | 0.4743 | −0.0345 | 0.1916 |

Between those rows, the 1.0×10¹⁷ holes per cm³ of a net doping of 10¹⁷ have this σ/τ, in the same unit:

```
    0.128466    -0.001036    -0.001694
   -0.001036     0.000773    -0.000057
   -0.001694    -0.000057     0.000318
```

Dividing by ne²/mₑ = 0.2818, also in that unit, gives 1/m in 1/mₑ:

```
    0.45589    -0.00368    -0.00601
   -0.00368     0.00274    -0.00020
   -0.00601    -0.00020     0.00113
```

Its principal masses are 2.2 along [1 0 0], over 30 along (0.01, 0.99, −0.15) and over 30 along (0.01, 0.15, 0.99). The conductivity mass of grains side by side is their harmonic mean, 6.53 mₑ. The Fermi level lies 0.228 eV from the edge, inside the gap, where one parabolic band of free electrons would hold 3.72×10¹⁵ per cm³. The density-of-states mass is therefore (1.00×10¹⁷/3.72×10¹⁵)^(2/3) = 8.97 mₑ.

With four different tenths of the k-points left out of the fit, though never the two at the edges, the conductivity mass is 6.527, 6.525, 6.525 and 6.526. Its largest change, 0.0019 mₑ, is taken as the error from the sampling.

For electrons at 300 K, BoltzTraP2 returned these densities and conductivities, with σ/τ in 10¹⁶ S/(m s):

| Fermi level into the band (eV) | Electrons per cm³ | xx | xy | xz | yy | yz | zz |
| --- | --- | --- | --- | --- | --- | --- | --- |
| −0.240 | 1.45×10¹⁶ | 0.0322 | 0.0007 | −0.0006 | 0.0028 | −0.0017 | 0.0074 |
| −0.220 | 3.15×10¹⁶ | 0.0699 | 0.0015 | −0.0012 | 0.0061 | −0.0037 | 0.0161 |
| −0.200 | 6.82×10¹⁶ | 0.1514 | 0.0033 | −0.0026 | 0.0132 | −0.0081 | 0.0348 |
| −0.180 | 1.48×10¹⁷ | 0.3281 | 0.0071 | −0.0056 | 0.0286 | −0.0176 | 0.0755 |
| −0.160 | 3.20×10¹⁷ | 0.7110 | 0.0154 | −0.0122 | 0.0620 | −0.0381 | 0.1635 |
| −0.140 | 6.94×10¹⁷ | 1.5400 | 0.0333 | −0.0264 | 0.1342 | −0.0824 | 0.3540 |
| −0.120 | 1.50×10¹⁸ | 3.3326 | 0.0719 | −0.0571 | 0.2900 | −0.1780 | 0.7656 |
| −0.100 | 3.24×10¹⁸ | 7.1980 | 0.1550 | −0.1232 | 0.6248 | −0.3834 | 1.6514 |
| −0.080 | 6.98×10¹⁸ | 15.4832 | 0.3315 | −0.2636 | 1.3365 | −0.8200 | 3.5420 |
| −0.060 | 1.49×10¹⁹ | 33.0222 | 0.6988 | −0.5565 | 2.8173 | −1.7272 | 7.5087 |
| −0.040 | 3.14×10¹⁹ | 69.2359 | 1.4298 | −1.1425 | 5.7661 | −3.5291 | 15.5467 |
| −0.020 | 6.42×10¹⁹ | 140.6330 | 2.7663 | −2.2272 | 11.1694 | −6.8097 | 30.8014 |

Between those rows, the 1.0×10¹⁷ electrons per cm³ of a net doping of 10¹⁷ have this σ/τ, in the same unit:

```
    0.2220     0.0048    -0.0038
    0.0048     0.0194    -0.0119
   -0.0038    -0.0119     0.0511
```

Dividing by ne²/mₑ = 0.2818, also in that unit, gives 1/m in 1/mₑ:

```
    0.788     0.017    -0.014
    0.017     0.069    -0.042
   -0.014    -0.042     0.181
```

Its principal masses are 1.3 along [1 0 0], 5.1 along [0 −1 2] and 18 along (−0.02, 0.95, 0.31). The conductivity mass of grains side by side is their harmonic mean, 2.89 mₑ. The Fermi level lies 0.190 eV from the edge, inside the gap, where one parabolic band of free electrons would hold 1.61×10¹⁶ per cm³. The density-of-states mass is therefore (1.00×10¹⁷/1.61×10¹⁶)^(2/3) = 3.38 mₑ.

With four different tenths of the k-points left out of the fit, though never the two at the edges, the conductivity mass is 2.894, 2.895, 2.876 and 2.899. Its largest change, 0.015 mₑ, is taken as the error from the sampling. BoltzTraP2's four fits and sums, for both carriers, took 27 s on 4 CPUs (Intel Xeon).

Hotter carriers reach further from the edge, where a band is no longer a parabola and other valleys begin:

| Carriers | T (K) | Lightest | Middle | Heaviest | Conductivity mass | Density-of-states mass |
| --- | --- | --- | --- | --- | --- | --- |
| holes | 300 | 2.19 | over 30 | over 30 | 6.53 | 8.97 |
| holes | 600 | 2.43 | over 30 | over 30 | 7.26 | 6.60 |
| holes | 900 | 2.76 | over 30 | over 30 | 8.23 | 5.55 |
| electrons | 300 | 1.27 | 5.14 | 18.4 | 2.89 | 3.38 |
| electrons | 600 | 1.63 | 11.6 | over 30 | 4.14 | 3.85 |
| electrons | 900 | 2.10 | 20.2 | over 30 | 5.55 | 3.98 |

### The undoped crystal

A band holds carriers as N = 2(m kT/2πħ²)^(3/2) levels at its edge would, with m the density-of-states mass above. Heat then excites nᵢ = √(N_c N_v) exp(−E_g/2kT) of each kind. The gap is 1.670 eV, as these bands have it, and is kept at its value for atoms at rest.

| T (K) | N_c (per cm³) | N_v (per cm³) | E_g/2kT | nᵢ (per cm³) | Fermi level above the valence top (eV) |
| --- | --- | --- | --- | --- | --- |
| 300 | 1.56×10²⁰ | 6.74×10²⁰ | 32.30 | 3.05×10⁶ | 0.854 |
| 600 | 5.36×10²⁰ | 1.20×10²¹ | 16.15 | 7.78×10¹³ | 0.856 |
| 900 | 1.04×10²¹ | 1.71×10²¹ | 10.77 | 2.80×10¹⁶ | 0.854 |

### Limits

A mass's error bar is its largest change when a tenth of the k-points is left out of the fit. That covers the sampling alone, and not the functional or the model. Along [0 −1 2] and (−0.02, 0.95, 0.31) the electrons' mass is over 3, so their motion that way would be by hopping, and band transport's values along it aren't to be believed. Any open shell's filling is the one in which the run settled, and wasn't compared with others. No Boltzmann mobility is given. Moments that heat has disordered would scatter the carriers and change their bands, which this calculation leaves out. Whether the crystal can be doped is a question for its defects.

## Thermoelectric transport in NiH2BrN (S4)

The bands are VASP's, in r²SCAN, with a Hubbard U where the polymorph has one.

The values are those of state S4, which stands for the polymorph. The bands, and any rates of scattering, are those of the calculation of the carriers.

### From the bands alone

The Seebeck coefficient S is the mean entropy that a carrier takes with it, over its charge. It depends on how the time between collisions changes with energy, and not on its size, so with few carriers, all of one kind, the bands nearly settle it. Rigid bands are filled to each doping. Two simple models show how much it hangs on the scattering: one time for all carriers, and a rate in proportion to the density of states, as sound waves give. σ/τ is the conductivity for each second of that one time. A mean S is tr(σS)/tr σ, in which each direction counts by its conductivity, so off-diagonal terms can put it outside the three entries shown. The second model's rate can turn the sign of S, which is that model's doing and no prediction. Where heat excites about as many carriers as the doping gives, electrons and holes cancel in S, which then hangs on the gap and on the ratio of their times.

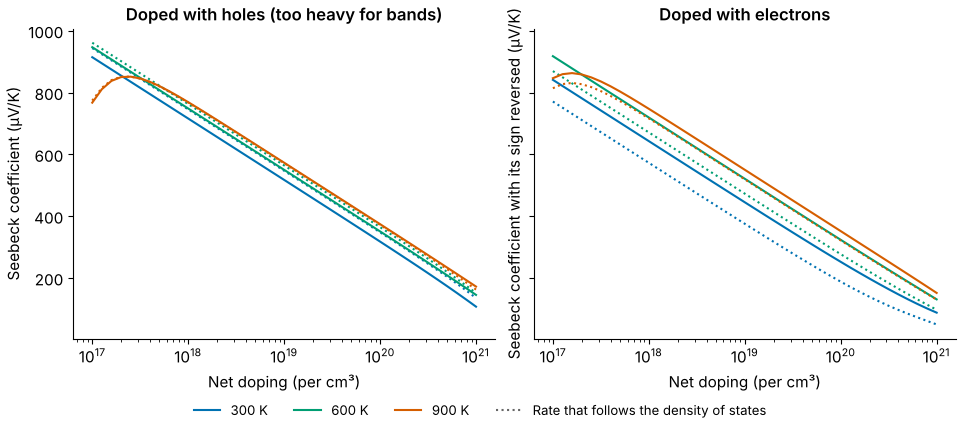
The Seebeck coefficient of NiH2BrN (S4) from its bands alone, for grains side by side. Solid lines give every carrier the same time between collisions, and dotted ones a rate of scattering in proportion to the density of states. Where the carriers are too heavy for bands, the values are only formal.

With holes, which are too heavy for band transport, so that these are formal values, BoltzTraP2's sums give the following, with S in μV/K:

| T (K) | Net doping per cm³ | Fermi level into the band (eV) | S xx | S yy | S zz | Mean S | Mean S in the second model | σ/τ (S/(m s)) |
| --- | --- | --- | --- | --- | --- | --- | --- | --- |
| 300 | 10¹⁷ | −0.228 | +915 | +872 | +836 | +914 | +944 | 4.32×10¹⁴ |
| 300 | 3×10¹⁷ | −0.199 | +820 | +778 | +742 | +820 | +849 | 1.30×10¹⁵ |
| 300 | 10¹⁸ | −0.168 | +717 | +674 | +638 | +716 | +745 | 4.32×10¹⁵ |
| 300 | 3×10¹⁸ | −0.140 | +622 | +579 | +543 | +621 | +651 | 1.30×10¹⁶ |
| 300 | 10¹⁹ | −0.109 | +518 | +476 | +440 | +517 | +547 | 4.32×10¹⁶ |
| 300 | 3×10¹⁹ | −0.080 | +423 | +381 | +345 | +422 | +452 | 1.29×10¹⁷ |
| 300 | 10²⁰ | −0.047 | +318 | +277 | +240 | +318 | +348 | 4.30×10¹⁷ |
| 300 | 3×10²⁰ | −0.015 | +221 | +183 | +144 | +220 | +251 | 1.28×10¹⁸ |
| 300 | 10²¹ | +0.035 | +107 | +87 | +46 | +107 | +135 | 4.09×10¹⁸ |
| 600 | 10¹⁷ | −0.486 | +947 | +951 | +939 | +947 | +961 | 3.88×10¹⁴ |
| 600 | 3×10¹⁷ | −0.429 | +852 | +857 | +844 | +852 | +866 | 1.17×10¹⁵ |
| 600 | 10¹⁸ | −0.367 | +749 | +753 | +741 | +748 | +763 | 3.88×10¹⁵ |
| 600 | 3×10¹⁸ | −0.310 | +654 | +658 | +646 | +654 | +668 | 1.16×10¹⁶ |
| 600 | 10¹⁹ | −0.247 | +550 | +555 | +542 | +550 | +564 | 3.88×10¹⁶ |
| 600 | 3×10¹⁹ | −0.190 | +455 | +460 | +448 | +455 | +469 | 1.16×10¹⁷ |
| 600 | 10²⁰ | −0.126 | +351 | +357 | +347 | +351 | +364 | 3.86×10¹⁷ |
| 600 | 3×10²⁰ | −0.064 | +254 | +266 | +260 | +254 | +267 | 1.15×10¹⁸ |
| 600 | 10²¹ | +0.018 | +145 | +174 | +192 | +145 | +151 | 3.64×10¹⁸ |
| 900 | 10¹⁷ | −0.750 | +785 | +288 | −765 | +767 | +774 | 4.05×10¹⁴ |
| 900 | 3×10¹⁷ | −0.670 | +850 | +797 | +139 | +848 | +847 | 1.05×10¹⁵ |
| 900 | 10¹⁸ | −0.577 | +769 | +804 | +761 | +769 | +767 | 3.43×10¹⁵ |
| 900 | 3×10¹⁸ | −0.492 | +677 | +720 | +772 | +676 | +675 | 1.03×10¹⁶ |
| 900 | 10¹⁹ | −0.398 | +573 | +617 | +681 | +573 | +571 | 3.42×10¹⁶ |
| 900 | 3×10¹⁹ | −0.313 | +478 | +523 | +588 | +478 | +476 | 1.03×10¹⁷ |
| 900 | 10²⁰ | −0.217 | +374 | +420 | +487 | +374 | +372 | 3.40×10¹⁷ |
| 900 | 3×10²⁰ | −0.127 | +278 | +328 | +400 | +278 | +275 | 1.01×10¹⁸ |
| 900 | 10²¹ | −0.014 | +172 | +232 | +321 | +172 | +162 | 3.18×10¹⁸ |

With four different tenths of the k-points left out of the fit, the mean S at 300 K and 10¹⁹ holes per cm³ is +517.4, +517.3, +517.3 and +517.3.

With electrons, BoltzTraP2's sums give the following, with S in μV/K:

| T (K) | Net doping per cm³ | Fermi level into the band (eV) | S xx | S yy | S zz | Mean S | Mean S in the second model | σ/τ (S/(m s)) |
| --- | --- | --- | --- | --- | --- | --- | --- | --- |
| 300 | 10¹⁷ | −0.190 | −857 | −775 | −806 | −841 | −771 | 9.75×10¹⁴ |
| 300 | 3×10¹⁷ | −0.162 | −762 | −681 | −712 | −746 | −676 | 2.92×10¹⁵ |
| 300 | 10¹⁸ | −0.130 | −658 | −577 | −608 | −643 | −573 | 9.74×10¹⁵ |
| 300 | 3×10¹⁸ | −0.102 | −564 | −482 | −513 | −548 | −478 | 2.92×10¹⁶ |
| 300 | 10¹⁹ | −0.071 | −461 | −379 | −410 | −445 | −375 | 9.70×10¹⁶ |
| 300 | 3×10¹⁹ | −0.041 | −367 | −285 | −315 | −352 | −283 | 2.88×10¹⁷ |
| 300 | 10²⁰ | −0.007 | −267 | −183 | −213 | −252 | −188 | 9.33×10¹⁷ |
| 300 | 3×10²⁰ | +0.030 | −182 | −92 | −119 | −167 | −113 | 2.59×10¹⁸ |
| 300 | 10²¹ | +0.086 | −98 | −8 | −12 | −88 | −50 | 7.02×10¹⁸ |
| 600 | 10¹⁷ | −0.444 | −929 | −854 | −862 | −918 | −869 | 6.80×10¹⁴ |
| 600 | 3×10¹⁷ | −0.387 | −834 | −760 | −768 | −823 | −775 | 2.04×10¹⁵ |
| 600 | 10¹⁸ | −0.325 | −730 | −656 | −664 | −719 | −671 | 6.80×10¹⁵ |
| 600 | 3×10¹⁸ | −0.268 | −636 | −561 | −569 | −625 | −576 | 2.04×10¹⁶ |
| 600 | 10¹⁹ | −0.206 | −532 | −457 | −466 | −521 | −473 | 6.78×10¹⁶ |
| 600 | 3×10¹⁹ | −0.148 | −437 | −363 | −371 | −426 | −379 | 2.03×10¹⁷ |
| 600 | 10²⁰ | −0.084 | −334 | −260 | −267 | −323 | −277 | 6.64×10¹⁷ |
| 600 | 3×10²⁰ | −0.022 | −240 | −168 | −171 | −231 | −187 | 1.91×10¹⁸ |
| 600 | 10²¹ | +0.059 | −138 | −79 | −65 | −131 | −97 | 5.50×10¹⁸ |
| 900 | 10¹⁷ | −0.712 | −840 | −905 | −895 | −846 | −814 | 5.70×10¹⁴ |
| 900 | 3×10¹⁷ | −0.631 | −843 | −833 | −808 | −839 | −808 | 1.55×10¹⁵ |
| 900 | 10¹⁸ | −0.538 | −753 | −732 | −705 | −747 | −716 | 5.08×10¹⁵ |
| 900 | 3×10¹⁸ | −0.453 | −659 | −638 | −610 | −654 | −623 | 1.52×10¹⁶ |
| 900 | 10¹⁹ | −0.360 | −555 | −534 | −507 | −550 | −519 | 5.07×10¹⁶ |
| 900 | 3×10¹⁹ | −0.274 | −461 | −440 | −412 | −455 | −425 | 1.52×10¹⁷ |
| 900 | 10²⁰ | −0.179 | −357 | −338 | −308 | −352 | −321 | 4.99×10¹⁷ |
| 900 | 3×10²⁰ | −0.089 | −261 | −250 | −214 | −257 | −229 | 1.45×10¹⁸ |
| 900 | 10²¹ | +0.021 | −154 | −171 | −113 | −152 | −130 | 4.27×10¹⁸ |

With four different tenths of the k-points left out of the fit, the mean S at 300 K and 10¹⁹ electrons per cm³ is −444.7, −445.4, −444.3 and −444.7.

### Limits

The error bar on a Seebeck coefficient from the bands alone is its largest change when a tenth of the k-points is left out of the fit. That covers the sampling alone, and not the functional or the model. Along [0 −1 2] and (−0.02, 0.95, 0.31) the electrons' mass is over 3, so their motion that way would be by hopping, and band transport's values along it aren't to be believed. U − J is 2.2 eV on Ni d, as fixed by matching HSE06's moment in this compound. The moments were started parallel, as in the lowest of the calculated orders that fit this cell, and the cell ended with 4.0 μB. That state is kept at every temperature. That parts the two spins' edges by 12 meV for holes and 842 meV for electrons. Once heat disorders the moments both spins would count alike, which can double a band's effective density of states and add up to (k/e) ln 2 to the size of its Seebeck coefficient. Any open shell's filling is the one in which the run settled, and wasn't compared with others. No power factor is given. Moments that heat has disordered would scatter the carriers and change their bands, which this calculation leaves out. The holes are so heavy that they may hop, and the Seebeck coefficient of a band then doesn't apply. The bands are taken as rigid, and as they are at 0 K. Whether the crystal can be doped so far, or survives these temperatures, isn't decided here.
